# Simulated properties of MnSn4HN3, polymorph F3-3

The nominal charges in MnSn4HN3 are Mn +2, Sn +2, H -1 and N -3. A structure search gave the polymorphs and their orderings their names. “The learned potential” is the interatomic potential of that search. Our DFT code, like VASP, is a plane-wave DFT code. These logs supplement a report on the compound, whose other calculations supply the inputs that aren't derived here.

F3-3, an ordered state, as partly relaxed in r²SCAN+rVV10 with no U, in fractional coordinates:
P1; a 6.794, b 8.850, c 16.722, α 98.3, β 96.6, γ 101.6
Mn 0.455 0.309 0.507
Mn 0.778 0.957 0.042
Mn 0.944 0.617 0.057
Mn 0.135 0.806 0.671
Mn 0.291 0.646 0.508
Mn 0.614 0.975 0.503
Sn 0.013 0.177 0.865
Sn 0.276 0.795 0.328
Sn 0.965 0.139 0.690
Sn 0.781 0.645 0.510
Sn 0.907 0.558 0.873
Sn 0.136 0.302 0.135
Sn 0.114 0.168 0.322
Sn 0.803 0.484 0.696
Sn 0.124 0.978 0.501
Sn 0.226 0.882 0.846
Sn 0.446 0.478 0.336
Sn 0.944 0.308 0.505
Sn 0.556 0.219 0.865
Sn 0.267 0.940 0.019
Sn 0.748 0.797 0.325
Sn 0.469 0.145 0.690
Sn 0.348 0.511 0.867
Sn 0.640 0.310 0.134
Sn 0.609 0.155 0.328
Sn 0.305 0.482 0.692
Sn 0.673 0.832 0.869
Sn 0.479 0.659 0.141
Sn 0.931 0.478 0.329
Sn 0.631 0.815 0.694
H 0.529 0.952 0.143
H 0.835 0.241 0.007
H 0.215 0.474 0.020
H 0.071 0.899 0.140
H 0.333 0.232 0.007
H 0.577 0.480 0.016
N 0.511 0.876 0.088
N 0.507 0.352 0.635
N 0.655 0.184 0.461
N 0.834 0.687 0.639
N 0.839 0.201 0.062
N 0.493 0.521 0.469
N 0.170 0.022 0.630
N 0.189 0.514 0.078
N 0.828 0.852 0.465
N 0.021 0.861 0.078
N 0.000 0.351 0.635
N 0.155 0.191 0.461
N 0.342 0.683 0.636
N 0.337 0.189 0.061
N 0.991 0.524 0.468
N 0.666 0.014 0.632
N 0.655 0.518 0.074
N 0.322 0.852 0.460
Mn has 3 or 4 N at 2.03–2.11 Å; Sn has 0 to 4 N at 2.02–2.29 Å; H–N contacts of 1.03 Å.
By those neighbours, the Mn polyhedra share corners with one another and form isolated groups and chains; the Sn polyhedra share corners with one another and form isolated groups and sheets. All the bonds between cations and anions together form isolated groups and sheets.

A calculation below may use another cell or other axes, or relax the structure again.

## Magnetism of MnSn4HN3, polymorph F3-3

These runs look for the magnetic ground state. They fix a Hubbard U, try several fillings of the open shells, and go on to compare spin orders where there are any to compare.

Starting structure, polymorph F3-3, from a relaxation in r²SCAN+rVV10 that didn't meet its tolerances
atoms  volume (Å³ an atom)
54     17.844

Our DFT code, linear response in r²SCAN+U, polymorph F3-3, in a first state, with U in = Mn 4.0 eV, cell repeated 1×1×1
Crystal: 54 atoms, lattice volume = 963.575 Å³
Mn (atom 24 and its equivalents): n₀ = 5.2237, χ₀ = -0.0792 eV⁻¹, χ = -0.0574 eV⁻¹, U = 4.773 eV
Mn (atom 25 and its equivalents): n₀ = 5.1939, χ₀ = -0.0668 eV⁻¹, χ = -0.0524 eV⁻¹, U = 4.100 eV
Mn (atom 26 and its equivalents): n₀ = 5.1848, χ₀ = -0.0660 eV⁻¹, χ = -0.0519 eV⁻¹, U = 4.130 eV
Mn (atom 27 and its equivalents): n₀ = 5.2201, χ₀ = -0.0837 eV⁻¹, χ = -0.0610 eV⁻¹, U = 4.442 eV
Mn (atom 28 and its equivalents): n₀ = 5.2240, χ₀ = -0.0820 eV⁻¹, χ = -0.0585 eV⁻¹, U = 4.912 eV
Mn (atom 29 and its equivalents): n₀ = 5.2252, χ₀ = -0.0799 eV⁻¹, χ = -0.0578 eV⁻¹, U = 4.794 eV

Our DFT code, linear response in r²SCAN+U, polymorph F3-3, in the lowest state of the search below, with U in = Mn 4.53 eV, cell repeated 1×1×1
Crystal: 54 atoms, lattice volume = 963.575 Å³
Mn (atom 24 and its equivalents): n₀ = 5.2145, χ₀ = -0.0729 eV⁻¹, χ = -0.0542 eV⁻¹, U = 4.710 eV
Mn (atom 25 and its equivalents): n₀ = 5.1844, χ₀ = -0.0613 eV⁻¹, χ = -0.0491 eV⁻¹, U = 4.045 eV
Mn (atom 26 and its equivalents): n₀ = 5.1758, χ₀ = -0.0605 eV⁻¹, χ = -0.0485 eV⁻¹, U = 4.080 eV
Mn (atom 27 and its equivalents): n₀ = 5.2094, χ₀ = -0.0765 eV⁻¹, χ = -0.0572 eV⁻¹, U = 4.396 eV
Mn (atom 28 and its equivalents): n₀ = 5.2152, χ₀ = -0.0753 eV⁻¹, χ = -0.0552 eV⁻¹, U = 4.824 eV
Mn (atom 29 and its equivalents): n₀ = 5.2161, χ₀ = -0.0735 eV⁻¹, χ = -0.0546 eV⁻¹, U = 4.714 eV



Occupation-matrix control in r²SCAN+U, polymorph F3-3, Mn with 5 electrons: 5 of 5 starts converged (the shell has 1 high-spin filling), and the lowest 5 are listed
start                        above lowest (eV an ion)  gap (eV)  moments (μB)
↑ z2 xz yz x2-y2 xy, ↓ none  0.0000                    0.00      Mn |m| 4.00 to 4.08
↑ z2 xz x2-y2 xy, ↓ z2       1.5636                    0.00      Mn |m| 2.50 to 3.99
↑ z2 xz x2-y2 xy, ↓ x2-y2    1.5659                    0.00      Mn |m| 2.50 to 3.99
↑ z2 x2-y2 xy, ↓ z2 x2-y2    2.3698                    0.00      Mn |m| 0.79 to 0.89
↑ z2 xz x2-y2, ↓ z2 x2-y2    2.3852                    0.00      Mn |m| 0.71 to 0.89

Our DFT code, U-ramping in r²SCAN+U, polymorph F3-3 (some columns)
ramp step   1: up U = 0.0000 eV  F+E_penalty+E_count = -175372.80249402 eV  (n_scf = 23, accepted)
ramp step   2: up U = 0.2500 eV  F+E_penalty+E_count = -175372.42775310 eV  (n_scf = 13, accepted)
ramp step   3: up U = 0.5000 eV  F+E_penalty+E_count = -175372.06462068 eV  (n_scf = 13, accepted)
ramp step   4: up U = 1.0000 eV  F+E_penalty+E_count = -175371.37045710 eV  (n_scf = 14, accepted)
ramp step   5: up U = 1.5000 eV  F+E_penalty+E_count = -175370.71577817 eV  (n_scf = 15, accepted)
ramp step   6: up U = 2.2500 eV  F+E_penalty+E_count = -175369.80024390 eV  (n_scf = 15, accepted)
ramp step   7: up U = 3.0000 eV  F+E_penalty+E_count = -175368.95571335 eV  (n_scf = 12, accepted)
ramp step   8: up U = 3.7500 eV  F+E_penalty+E_count = -175368.17393598 eV  (n_scf = 14, accepted)
ramp step   9: up U = 4.5000 eV  F+E_penalty+E_count = -175367.44806522 eV  (n_scf = 13, accepted)
ramp step  10: up U = 4.5300 eV  F+E_penalty+E_count = -175367.42010840 eV  (n_scf = 8, accepted)

The routes to the ground state at that U, polymorph F3-3. Each is named for its start, which the run is free to leave. The fillings tried have the nominal charge's count of electrons, or one within an electron of it. Where none of them beat the state that the search began with, an element's lowest filling is that state's
route                          E (eV)         gap (eV)  moments (μB)
lowest of all                  -175367.6091   0.0       Mn -4.01,-4.07,+4.06,+3.99,-3.99,+4.01
each element's lowest filling  -175367.41617  0.0       Mn +4.02,+4.08,+4.07,+4.00,+4.00,+4.03
Our code's search              -175367.6091   0.0       Mn -4.01,-4.07,+4.06,+3.99,-3.99,+4.01
U-ramping                      -175367.41619  0.0       Mn +4.02,+4.08,+4.07,+4.00,+4.00,+4.03

The state that goes on, after relaxation of the cell and atoms in r²SCAN+U+D4, polymorph F3-3
state      atoms  volume (Å³ an atom)  space group  E (eV)         gap (eV)  moments (μB)
filling 1  54     18.232               P1           -175373.87713  0.0       Mn +4.09,+4.17,+4.15,+4.11,+4.10,+4.11

The primitive cell to which the supercells and wavevectors below refer, and its spins, polymorph F3-3
a =   6.9462   0.0122   0.0181  (Å; length 6.946)
b =  -1.8090   8.6570  -0.0180  (Å; length 8.844)
c =  -1.9414  -2.8825  16.3661  (Å; length 16.731)
element  fractional position   moment (μB)
Mn       0.4550 0.3039 0.5047  +4.09
Mn       0.7764 0.9639 0.0390  +4.17
Mn       0.9447 0.6221 0.0568  +4.16
Mn       0.1316 0.8032 0.6749  +4.11
Mn       0.2943 0.6456 0.5090  +4.09
Mn       0.6139 0.9714 0.5008  +4.11

Collinear spin orders in r²SCAN+U, polymorph F3-3: the lowest 14 of 37, each against parallel spins in its own supercell (rows of the matrix on the primitive cell)
supercell    spins         above parallel (meV a primitive cell)  gap (eV)
101/011/002  uudududdudud  -204.758                               0.00
101/011/002  uududududdud  -204.664                               0.00
110/020/001  uduudududdud  -203.930                               0.00
101/011/002  uduudududdud  -203.423                               0.00
110/020/001  uudududdudud  -201.296                               0.00
100/011/002  uduudududdud  -197.589                               0.00
100/011/002  uududududdud  -196.285                               0.00
100/011/002  uudududdudud  -195.091                               0.00
100/020/001  uduudududdud  -188.808                               0.00
101/011/002  uudddudduuud  -175.786                               0.00
100/011/002  uudddudduuud  -172.789                               0.00
100/010/001  uuddud        -164.112                               0.00
200/010/001  uduudududdud  -163.685                               0.00
100/010/001  uduudu        -161.789                               0.00

The order that is called the lowest from here on, polymorph F3-3
uudududdudud in 101/011/002

Heisenberg fit, E = −Σ J s·s′ over pairs of unit spins within 8.25 Å, polymorph F3-3: 37 orders, rms energy 141.965 meV, rms miss of an order that is left out 8.903 meV
pair   distance (Å)  pairs a cell  J (meV)         error (meV)
Mn–Mn  3.29–3.34     3             -20.015         0.699
Mn–Mn  3.42–3.49     2             -17.458         0.858
Mn–Mn  4.84–4.84     1             -1.688          1.502
Mn–Mn  4.97–4.97     1             -0.159          1.419
Mn–Mn  5.66–5.71     2             -1.007          0.759
Mn–Mn  5.79–5.88     4             -0.555          0.520
Mn–Mn  5.95–6.01     5             -0.448          0.377
Mn–Mn  6.76–6.79     2             not determined
Mn–Mn  6.89–6.95     8             -0.636          0.214
Mn–Mn  7.01–7.01     1             not determined
Mn–Mn  7.49–7.49     1             not determined
Mn–Mn  7.64–7.67     2             not determined
Mn–Mn  7.93–7.93     1             not determined
Mn–Mn  8.12–8.12     1             not determined
Mn–Mn  8.24–8.24     1             not determined

Classical Monte Carlo on the fitted couplings, without anisotropy, polymorph F3-3. Those that aren't determined keep the damped fit's own values. The order parameter m is the root of the spins' share in their strongest wavevector, and the other columns are the largest cell's. χ is from the net moment's mean square with nothing subtracted, so in a cell with a net moment it grows with the cell
T (K)  m, 288 spins  m, 1152 spins  m, 4320 spins  C (k_B a spin)  χ (μB/T a spin)  net moment / saturation  wavevector
4.82   0.666         0.630          0.600          0.93            0.0159           0.002                    0.5 0.5 0.5
5.95   0.595         0.551          0.489          1.01            0.0146           0.002                    0.5 0.5 0
7.9    0.590         0.510          0.501          1.30            0.0162           0.003                    0.5 0.5 0.333
10     0.655         0.503          0.447          1.21            0.0165           0.003                    0.5 0.5 0.333
13     0.577         0.624          0.426          0.94            0.0179           0.003                    0.5 0.5 0.5
17.2   0.559         0.472          0.512          0.85            0.0147           0.004                    0.5 0.5 0.333
21.3   0.545         0.418          0.351          0.92            0.0155           0.004                    0.5 0.5 0.333
28.2   0.449         0.378          0.288          0.79            0.0146           0.005                    0.5 0.5 0.333

Peaks in that Monte Carlo, polymorph F3-3
spins  peak of m's variance (K)  maximum of smoothed C (K)  its height (k_B a spin)
288    19.77                     9.1                        1.12
1152   26.26                     6.86                       1.14
4320   14.14                     7.9                        1.18
peak of m's variance for 8 sets of couplings drawn from the fit's errors, each cooled through half as many temperatures, 288 spins (K): 11.72, 27.33, 36.02, 8.76, 11.75, 6.46, 11.08, 28.62
their standard deviation (K): 11.14
m at the lowest temperature (2 K), from the smallest cell to the largest: 0.624, 0.530, 0.577
the largest cell's strongest wavevector at the 19 temperatures below the peak: 0.5 0.5 0.333 at 8; 0.5 0.5 0.5 at 6; 0.5 0.5 0.167 at 4; 0.5 0.5 0 at 1
its highest m there: 0.600, too low to establish an order with one wavevector

The lowest order after its own relaxation in r²SCAN+U+D4, polymorph F3-3. A supercell has its own k-mesh, so this energy doesn't compare with the primitive cell's
state         atoms  volume (Å³ an atom)  space group  E (eV)        gap (eV)  moments (μB)
lowest order  108    18.2                 P1           -350749.1799  0.0       Mn |m| 4.06 to 4.13



Our DFT code, the lowest of the runs with spin–orbit coupling, polymorph F3-3. Fully relativistic potentials give this energy a zero of its own
Magnetization: |M| = 0.0017 μB,  M = (+0.0000, +0.0003, +0.0017) μB
E sigma→0 (E₀):  -350233.399335 eV
--- Hubbard shell moments (per corrected site; Tr N in electrons; μ in μ_B) ---
  shell 0 (Mn): Tr N=5.2119  μ_S=(+0.1074, +0.7936, +4.5987)  μ_L=(+0.0000, +0.0001, +0.0001)  μ=(+0.1074, +0.7937, +4.5988)
  shell 1 (Mn): Tr N=5.1755  μ_S=(+0.1090, +0.8056, +4.6698)  μ_L=(-0.0000, +0.0001, +0.0010)  μ=(+0.1090, +0.8058, +4.6707)
  shell 2 (Mn): Tr N=5.1674  μ_S=(-0.1091, -0.8059, -4.6702)  μ_L=(+0.0000, -0.0001, -0.0011)  μ=(-0.1091, -0.8059, -4.6713)
  shell 3 (Mn): Tr N=5.1968  μ_S=(+0.1080, +0.7981, +4.6252)  μ_L=(-0.0000, +0.0002, +0.0009)  μ=(+0.1080, +0.7983, +4.6262)
  shell 4 (Mn): Tr N=5.2153  μ_S=(-0.1071, -0.7921, -4.5905)  μ_L=(-0.0000, -0.0001, -0.0001)  μ=(-0.1071, -0.7922, -4.5906)
  (the other shells' lines are left out)

On the structure relaxed in HSE06+D4, polymorph F3-3 (108 atoms, P1, 17.429 Å³ an atom). The gaps are between the points of a coarse k-mesh, and so are upper limits
method and order          E (eV)         gap (eV)  net moment (μB)  moments (μB)
HSE06+D4, lowest order    -350172.80151  0.0       0.0              Mn |m| 3.86 to 3.98
HSE06+D4, parallel spins  -350171.56381  0.0       60.0             Mn |m| 3.88 to 4.00

The lowest order's own cell after that relaxation, and its moments over 0.3 μB, polymorph F3-3
a =   5.0818   8.7081  -0.0304  (Å; length 10.082)
b =   8.3018  -8.4730  -0.0389  (Å; length 11.862)
c =  -4.6516   2.7659 -16.2955  (Å; length 17.171)
element  fractional position   moment (μB)
Mn       0.1326 0.8131 0.4935  +3.88
Mn       0.8414 0.9006 0.9554  +3.94
Mn       0.7478 0.1381 0.9411  -3.98
Mn       0.1371 0.3228 0.3297  +3.86
Mn       0.2175 0.5630 0.4892  -3.86
Mn       0.5459 0.5568 0.4964  +3.88
Mn       0.6326 0.3130 0.4935  -3.88
Mn       0.3414 0.4006 0.9554  -3.94
Mn       0.2478 0.6381 0.9411  +3.98
Mn       0.6371 0.8228 0.3297  -3.86
Mn       0.7175 0.0630 0.4892  +3.86
Mn       0.0459 0.0568 0.4964  -3.88

### Limits

An order is the lowest only among the collinear ones that were tried, and on the one state of the open shells that they started from. Any temperature is for classical spins with fitted couplings. For an open f shell that isn't half filled, those leave out the shell's large anisotropy, and the temperature is no prediction.

## Charges and bonding of MnSn4HN3 in polymorph F3-3

It is one ordered structure, in space group P1.

Bader's analysis divides space at the surfaces across which the electron density has no gradient, so that each nucleus has a basin. The basins were found in the density of all electrons, rebuilt from the projector-augmented waves, with the weights of Yu and Trinkle in critic2. The smooth valence density was then added up in them, since a grid can't resolve the cusps at the nuclei.

The cell has 54 atoms, and these vectors in Å, which fix the axes x, y and z and all fractional coordinates: a₁ = (6.7939, 0.0000, 0.0000); a₂ = (-1.7846, 8.6680, 0.0000); a₃ = (-1.9364, -2.8566, 16.3625). The density is that of r²SCAN+rVV10 in VASP at 600 eV, on a 5×4×2 mesh of k-points, and is tabulated on a grid of 120×150×288 points. A Hubbard U − J of 2.4 eV on the d shell of Mn is added, as calculated in VASP for this composition, chosen within the range tried to match HSE06's moment, and the structure is kept as it was relaxed, without a U and with the relaxation's own spins. That relaxation ended with no gap. The spins are in the lowest collinear order that was found for a cell of 54 atoms, with opposed sublattices.

```
       N       E                     dE             d eps       ncg     rms          rms(c)
DAV:   1     0.170493563568E+05    0.17049E+05   -0.87271E+04 32800   0.119E+04
DAV:   2     0.838925078158E+04   -0.86601E+04   -0.74619E+04 34840   0.243E+03
DAV:   3     0.279734662349E+04   -0.55919E+04   -0.52311E+04 40696   0.103E+03
DAV:   4     0.204802634558E+03   -0.25925E+04   -0.24977E+04 51512   0.106E+03
DAV:   5    -0.633703681311E+03   -0.83851E+03   -0.75396E+03 53528   0.694E+02
DAV:   6    -0.909931856850E+03   -0.27623E+03   -0.25267E+03 54888   0.386E+02    0.680E+01
DAV:   7    -0.827281482855E+03    0.82650E+02   -0.78280E+02 52288   0.295E+02    0.349E+01
DAV:   8    -0.853565628167E+03   -0.26284E+02   -0.32359E+02 54912   0.133E+02    0.316E+01
DAV:   9    -0.852001553071E+03    0.15641E+01   -0.14866E+02 54864   0.114E+02    0.156E+01
DAV:  10    -0.858495028550E+03   -0.64935E+01   -0.61857E+01 54848   0.659E+01    0.161E+01
DAV:  11    -0.860237192323E+03   -0.17422E+01   -0.15591E+01 54912   0.303E+01    0.192E+01
DAV:  12    -0.860641241991E+03   -0.40405E+00   -0.57494E+00 54488   0.235E+01    0.132E+01
DAV:  13    -0.859400527708E+03    0.12407E+01   -0.33956E+00 54888   0.147E+01    0.968E+00
DAV:  14    -0.859424572249E+03   -0.24045E-01   -0.14272E+00 54728   0.833E+00    0.798E+00
DAV:  15    -0.859232351223E+03    0.19222E+00   -0.65921E-01 54840   0.551E+00    0.633E+00
DAV:  16    -0.859144663603E+03    0.87688E-01   -0.47568E-01 54736   0.580E+00    0.415E+00
DAV:  17    -0.859135790866E+03    0.88727E-02   -0.16762E-01 54640   0.302E+00    0.310E+00
DAV:  18    -0.859091914337E+03    0.43877E-01   -0.19749E-01 51296   0.344E+00    0.144E+00
DAV:  19    -0.859091928554E+03   -0.14217E-04   -0.76860E-02 54112   0.239E+00    0.946E-01
DAV:  20    -0.859093409176E+03   -0.14806E-02   -0.27829E-02 54368   0.119E+00    0.640E-01
DAV:  21    -0.859092458182E+03    0.95099E-03   -0.18876E-02 50720   0.105E+00    0.226E-01
DAV:  22    -0.859092916267E+03   -0.45809E-03   -0.58036E-03 50608   0.615E-01    0.141E-01
DAV:  23    -0.859093259282E+03   -0.34302E-03   -0.23996E-03 37496   0.309E-01    0.916E-02
DAV:  24    -0.859093322896E+03   -0.63613E-04   -0.11306E-03 37120   0.269E-01    0.523E-02
DAV:  25    -0.859093369223E+03   -0.46327E-04   -0.50865E-04 35016   0.171E-01    0.403E-02
DAV:  26    -0.859093409820E+03   -0.40597E-04   -0.19065E-04 28448   0.113E-01    0.263E-02
DAV:  27    -0.859093432811E+03   -0.22991E-04   -0.73531E-05 24336   0.796E-02    0.223E-02
DAV:  28    -0.859093439300E+03   -0.64895E-05   -0.31932E-05 22544   0.629E-02
   1 F= -.85909344E+03 E0= -.85907412E+03  d E =-.386415E-01  mag=     0.2074
```

This is critic2's table, with the atoms in order of atomic number. Volumes are in bohr³, each of 0.14818 Å³. The last column has the valence electrons in each basin, and the columns cp, ncp and mult, which label the sites, aren't used. Nor are Pop and Lap, the sums of the whole density and its Laplacian, which the cusps spoil.

```
* Integrated atomic properties
# Integrable properties 1 to 4
# Id   cp   ncp   Name  Z   mult     Volume            Pop             Lap          electrons
  1    1    1      H    1   --   3.00297876E+01  6.28696707E-01 -1.13197348E-01  6.27308865E-01
  2    2    2      H    1   --   2.37836887E+01  6.40965527E-01  4.66311647E-02  6.39533804E-01
  3    3    3      H    1   --   2.44245453E+01  6.41119367E-01  1.27861160E-01  6.39718022E-01
  4    4    4      H    1   --   3.45429023E+01  6.14758402E-01  3.14992028E-02  6.13355933E-01
  5    5    5      H    1   --   2.33522069E+01  6.33858828E-01  8.54720552E-02  6.32403984E-01
  6    6    6      H    1   --   2.32464181E+01  6.25090283E-01 -1.02694075E-02  6.23656501E-01
  7    7    7      N    7   --   1.13496023E+02  8.49488360E+00 -9.03961356E-03  6.50773211E+00
  8    8    8      N    7   --   9.94853559E+01  8.59418939E+00  2.03122205E-01  6.56806354E+00
  9    9    9      N    7   --   1.00584555E+02  8.62161648E+00 -1.73069367E-02  6.62802779E+00
  10   10   10     N    7   --   9.87208016E+01  8.64763752E+00  8.08422567E-01  6.60399269E+00
  11   11   11     N    7   --   1.04682910E+02  8.52773652E+00 -1.16493614E-01  6.51695068E+00
  12   12   12     N    7   --   9.79252780E+01  8.66136529E+00 -3.62619830E-01  6.63198367E+00
  13   13   13     N    7   --   9.87720115E+01  8.59083952E+00  9.48567037E-01  6.60199039E+00
  14   14   14     N    7   --   1.07910238E+02  8.50705152E+00 -7.28680811E-02  6.50993608E+00
  15   15   15     N    7   --   9.82948714E+01  8.59920404E+00 -4.96633908E-02  6.59655286E+00
  16   16   16     N    7   --   1.16490400E+02  8.55550584E+00  9.09027720E-02  6.56917215E+00
  17   17   17     N    7   --   9.80766817E+01  8.55278604E+00 -6.08207138E-01  6.55283419E+00
  18   18   18     N    7   --   9.98274594E+01  8.59014880E+00 -7.06302176E-01  6.59643442E+00
  19   19   19     N    7   --   1.00439924E+02  8.62510984E+00 -2.59658892E-02  6.62138585E+00
  20   20   20     N    7   --   1.01872012E+02  8.44686697E+00  2.61426885E-01  6.46250588E+00
  21   21   21     N    7   --   9.75114751E+01  8.58782715E+00 -6.99241272E-01  6.59332499E+00
  22   22   22     N    7   --   9.96887022E+01  8.59738518E+00  1.90378188E-01  6.55995622E+00
  23   23   23     N    7   --   1.10045322E+02  8.52403807E+00 -6.53543064E-02  6.53702893E+00
  24   24   24     N    7   --   1.00528633E+02  8.61877520E+00  1.47069321E-02  6.62827261E+00
  25   25   25     Mn   25  --   7.69286844E+01  2.29241219E+01 -8.36870678E-02  1.36505249E+01
  26   26   26     Mn   25  --   9.59886410E+01  2.30867570E+01  1.54947266E-01  1.37257947E+01
  27   27   27     Mn   25  --   1.00244789E+02  2.27513900E+01 -5.57902795E-02  1.37039403E+01
  28   28   28     Mn   25  --   8.57976748E+01  2.50414954E+01 -1.25782760E+00  1.37889074E+01
  29   29   29     Mn   25  --   7.67742599E+01  2.37972172E+01 -8.97911566E-02  1.36502741E+01
  30   30   30     Mn   25  --   7.69717476E+01  2.34017902E+01  3.23768794E-02  1.36532508E+01
  31   31   31     Sn   50  --   2.06976927E+02  4.84723944E+01 -3.12428257E-02  1.39940769E+01
  32   32   32     Sn   50  --   2.09593500E+02  4.82882695E+01  3.17267689E-01  1.36047069E+01
  33   33   33     Sn   50  --   1.32077233E+02  4.76632437E+01  2.58908022E-01  1.28185624E+01
  34   34   34     Sn   50  --   9.47416426E+01  4.73006012E+01 -2.94465305E-01  1.20713241E+01
  35   35   35     Sn   50  --   2.07110874E+02  4.86988662E+01  1.46317444E+00  1.40972987E+01
  36   36   36     Sn   50  --   1.62724702E+02  4.74640613E+01 -5.98212830E-02  1.28828059E+01
  37   37   37     Sn   50  --   2.09388595E+02  4.91641597E+01  1.33192745E+00  1.36454785E+01
  38   38   38     Sn   50  --   1.32161567E+02  4.71062315E+01 -1.22614404E-01  1.27910721E+01
  39   39   39     Sn   50  --   9.63348960E+01  4.64497340E+01  7.12146033E-01  1.20692342E+01
  40   40   40     Sn   50  --   2.01627579E+02  4.85988737E+01  3.42208710E-02  1.41765542E+01
  41   41   41     Sn   50  --   1.74767554E+02  4.81605556E+01 -5.02218294E-02  1.36475778E+01
  42   42   42     Sn   50  --   9.64939141E+01  4.67990792E+01  8.57723545E-01  1.20829859E+01
  43   43   43     Sn   50  --   2.07147827E+02  4.98267292E+01 -3.87912139E+00  1.40185996E+01
  44   44   44     Sn   50  --   1.34363255E+02  4.77693554E+01  4.07867719E-01  1.26335263E+01
  45   45   45     Sn   50  --   2.02121683E+02  4.81504516E+01  4.51785204E-01  1.36581734E+01
  46   46   46     Sn   50  --   1.30046215E+02  4.72795008E+01  8.24421142E-02  1.28056928E+01
  47   47   47     Sn   50  --   2.10977024E+02  4.85179939E+01 -9.34839552E-01  1.40599486E+01
  48   48   48     Sn   50  --   1.62435974E+02  4.72053654E+01  4.05813543E-01  1.28953483E+01
  49   49   49     Sn   50  --   2.01214485E+02  4.80792298E+01 -2.16240930E+00  1.35923021E+01
  50   50   50     Sn   50  --   1.30409091E+02  4.71849888E+01 -1.13529011E-01  1.27968546E+01
  51   51   51     Sn   50  --   2.06783374E+02  4.87131677E+01  1.92468240E+00  1.41578819E+01
  52   52   52     Sn   50  --   1.59007601E+02  4.73489280E+01  1.29704348E-01  1.28289754E+01
  53   53   53     Sn   50  --   1.89166879E+02  4.87727492E+01  4.00261490E-01  1.36894394E+01
  54   54   54     Sn   50  --   1.28418241E+02  4.73028171E+01  2.17650836E-01  1.27467657E+01
------------------------------------------------------------------------------------------------
  Sum                            6.50252863E+03  1.44944757E+03 -2.56558941E-11  5.22000000E+02
```

critic2 took 24.8 s, reading the grids included, with 16 threads (AMD EPYC).

The basins hold 522.000 of the cell's 522 valence electrons, and fill 963.58 of its 963.58 Å³. An atom's charge is the valence count that the calculation gives it, less the electrons N in its basin. Its radius is that of a sphere of the basin's volume.

The moments are sums of VASP's spin density in soft-edged spheres round the atoms, as large as can be without overlapping (radii Mn 0.92 Å). They miss the spin between the spheres, so they can lie below VASP's projected moments.

| Site | Atoms | Fractional position | Valence | N | Charge (e) | Volume (Å³) | Radius (Å) | Moment in a sphere (μB) |
| --- | --- | --- | --- | --- | --- | --- | --- | --- |
| Mn1 | 1 | 0.455 0.309 0.507 | 15 | 13.650 | +1.350 | 11.40 | 1.40 | +3.93 |
| Mn2 | 1 | 0.778 0.957 0.042 | 15 | 13.726 | +1.274 | 14.22 | 1.50 | +3.98 |
| Mn3 | 1 | 0.944 0.617 0.057 | 15 | 13.704 | +1.296 | 14.85 | 1.52 | -3.98 |
| Mn4 | 1 | 0.135 0.806 0.671 | 15 | 13.789 | +1.211 | 12.71 | 1.45 | -3.92 |
| Mn5 | 1 | 0.291 0.646 0.508 | 15 | 13.650 | +1.350 | 11.38 | 1.40 | +3.92 |
| Mn6 | 1 | 0.614 0.975 0.503 | 15 | 13.653 | +1.347 | 11.41 | 1.40 | -3.91 |
| Sn1 | 1 | 0.013 0.177 0.865 | 14 | 13.994 | +0.006 | 30.67 | 1.94 | 0.00 |
| Sn2 | 1 | 0.276 0.795 0.328 | 14 | 13.605 | +0.395 | 31.06 | 1.95 | 0.00 |
| Sn3 | 1 | 0.965 0.139 0.690 | 14 | 12.819 | +1.181 | 19.57 | 1.67 | 0.00 |
| Sn4 | 1 | 0.781 0.645 0.510 | 14 | 12.071 | +1.929 | 14.04 | 1.50 | +0.01 |
| Sn5 | 1 | 0.907 0.558 0.873 | 14 | 14.097 | -0.097 | 30.69 | 1.94 | 0.00 |
| Sn6 | 1 | 0.136 0.302 0.135 | 14 | 12.883 | +1.117 | 24.11 | 1.79 | 0.00 |
| Sn7 | 1 | 0.114 0.168 0.322 | 14 | 13.646 | +0.354 | 31.03 | 1.95 | 0.00 |
| Sn8 | 1 | 0.803 0.484 0.696 | 14 | 12.791 | +1.209 | 19.58 | 1.67 | 0.00 |
| Sn9 | 1 | 0.124 0.978 0.501 | 14 | 12.069 | +1.931 | 14.28 | 1.50 | 0.00 |
| Sn10 | 1 | 0.226 0.882 0.846 | 14 | 14.177 | -0.177 | 29.88 | 1.92 | 0.00 |
| Sn11 | 1 | 0.446 0.478 0.336 | 14 | 13.648 | +0.352 | 25.90 | 1.84 | 0.00 |
| Sn12 | 1 | 0.944 0.308 0.505 | 14 | 12.083 | +1.917 | 14.30 | 1.51 | 0.00 |
| Sn13 | 1 | 0.556 0.219 0.865 | 14 | 14.019 | -0.019 | 30.70 | 1.94 | 0.00 |
| Sn14 | 1 | 0.267 0.940 0.019 | 14 | 12.633 | +1.367 | 19.91 | 1.68 | 0.00 |
| Sn15 | 1 | 0.748 0.797 0.325 | 14 | 13.658 | +0.342 | 29.95 | 1.93 | 0.00 |
| Sn16 | 1 | 0.469 0.145 0.690 | 14 | 12.806 | +1.194 | 19.27 | 1.66 | 0.00 |
| Sn17 | 1 | 0.348 0.511 0.867 | 14 | 14.060 | -0.060 | 31.26 | 1.95 | 0.00 |
| Sn18 | 1 | 0.640 0.310 0.134 | 14 | 12.895 | +1.105 | 24.07 | 1.79 | 0.00 |
| Sn19 | 1 | 0.609 0.155 0.328 | 14 | 13.592 | +0.408 | 29.82 | 1.92 | 0.00 |
| Sn20 | 1 | 0.305 0.482 0.692 | 14 | 12.797 | +1.203 | 19.32 | 1.66 | 0.00 |
| Sn21 | 1 | 0.673 0.832 0.869 | 14 | 14.158 | -0.158 | 30.64 | 1.94 | 0.00 |
| Sn22 | 1 | 0.479 0.659 0.141 | 14 | 12.829 | +1.171 | 23.56 | 1.78 | 0.00 |
| Sn23 | 1 | 0.931 0.478 0.329 | 14 | 13.689 | +0.311 | 28.03 | 1.88 | 0.00 |
| Sn24 | 1 | 0.631 0.815 0.694 | 14 | 12.747 | +1.253 | 19.03 | 1.66 | 0.00 |
| H1 | 1 | 0.529 0.952 0.143 | 1 | 0.627 | +0.373 | 4.45 | 1.02 | 0.00 |
| H2 | 1 | 0.835 0.241 0.007 | 1 | 0.639 | +0.361 | 3.52 | 0.94 | 0.00 |
| H3 | 1 | 0.215 0.474 0.020 | 1 | 0.640 | +0.360 | 3.62 | 0.95 | 0.00 |
| H4 | 1 | 0.071 0.899 0.140 | 1 | 0.613 | +0.387 | 5.12 | 1.07 | 0.00 |
| H5 | 1 | 0.333 0.232 0.007 | 1 | 0.632 | +0.368 | 3.46 | 0.94 | 0.00 |
| H6 | 1 | 0.577 0.480 0.016 | 1 | 0.624 | +0.376 | 3.44 | 0.94 | 0.00 |
| N1 | 1 | 0.510 0.876 0.088 | 5 | 6.508 | -1.508 | 16.82 | 1.59 | 0.00 |
| N2 | 1 | 0.507 0.352 0.635 | 5 | 6.568 | -1.568 | 14.74 | 1.52 | -0.01 |
| N3 | 1 | 0.655 0.184 0.461 | 5 | 6.628 | -1.628 | 14.91 | 1.53 | +0.01 |
| N4 | 1 | 0.834 0.687 0.639 | 5 | 6.604 | -1.604 | 14.63 | 1.52 | 0.00 |
| N5 | 1 | 0.839 0.201 0.062 | 5 | 6.517 | -1.517 | 15.51 | 1.55 | 0.00 |
| N6 | 1 | 0.493 0.521 0.469 | 5 | 6.632 | -1.632 | 14.51 | 1.51 | +0.01 |
| N7 | 1 | 0.170 0.022 0.630 | 5 | 6.602 | -1.602 | 14.64 | 1.52 | 0.00 |
| N8 | 1 | 0.189 0.514 0.078 | 5 | 6.510 | -1.510 | 15.99 | 1.56 | 0.00 |
| N9 | 1 | 0.828 0.852 0.465 | 5 | 6.597 | -1.597 | 14.57 | 1.52 | 0.00 |
| N10 | 1 | 0.021 0.861 0.078 | 5 | 6.569 | -1.569 | 17.26 | 1.60 | 0.00 |
| N11 | 1 | 0.000 0.350 0.635 | 5 | 6.553 | -1.553 | 14.53 | 1.51 | 0.00 |
| N12 | 1 | 0.155 0.191 0.461 | 5 | 6.596 | -1.596 | 14.79 | 1.52 | +0.01 |
| N13 | 1 | 0.342 0.683 0.636 | 5 | 6.621 | -1.621 | 14.88 | 1.53 | 0.00 |
| N14 | 1 | 0.337 0.189 0.061 | 5 | 6.463 | -1.463 | 15.10 | 1.53 | 0.00 |
| N15 | 1 | 0.991 0.524 0.468 | 5 | 6.593 | -1.593 | 14.45 | 1.51 | 0.00 |
| N16 | 1 | 0.666 0.014 0.632 | 5 | 6.560 | -1.560 | 14.77 | 1.52 | +0.01 |
| N17 | 1 | 0.655 0.518 0.074 | 5 | 6.537 | -1.537 | 16.31 | 1.57 | 0.00 |
| N18 | 1 | 0.322 0.852 0.460 | 5 | 6.628 | -1.628 | 14.90 | 1.53 | 0.00 |

For an error bar the charges were found again in r²SCAN+U with lighter settings: 500 eV, a 2×1×1 mesh, a grid of 96×128×240 points and no rVV10.

```
* Integrated atomic properties
# Integrable properties 1 to 4
# Id   cp   ncp   Name  Z   mult     Volume            Pop             Lap          electrons
  1    1    1      H    1   --   3.01354783E+01  6.19309861E-01  1.99488262E-01  6.17818870E-01
  2    2    2      H    1   --   2.32747177E+01  6.19877621E-01  2.40060098E-02  6.18313465E-01
  3    3    3      H    1   --   2.38107334E+01  6.20799107E-01 -2.92681358E-02  6.19282082E-01
  4    4    4      H    1   --   3.44340013E+01  6.05139980E-01  1.33267017E-01  6.03642897E-01
  5    5    5      H    1   --   2.29390026E+01  6.14059710E-01 -5.01117794E-02  6.12510130E-01
  6    6    6      H    1   --   2.24738573E+01  6.02974524E-01  1.16106325E-01  6.01430131E-01
  7    7    7      N    7   --   1.13699283E+02  8.58229038E+00  3.60069558E-01  6.52114537E+00
  8    8    8      N    7   --   9.94921942E+01  8.55356389E+00  1.61705783E-01  6.56944463E+00
  9    9    9      N    7   --   1.00581918E+02  8.60957388E+00 -1.12924721E-01  6.62274157E+00
  10   10   10     N    7   --   9.84763735E+01  8.65191889E+00  2.73422432E+00  6.60030707E+00
  11   11   11     N    7   --   1.05094346E+02  8.52601247E+00  4.36592691E-01  6.53448677E+00
  12   12   12     N    7   --   9.74969054E+01  8.59251148E+00 -7.66960099E-01  6.61839598E+00
  13   13   13     N    7   --   9.85161299E+01  8.57947408E+00  2.46181587E+00  6.59689032E+00
  14   14   14     N    7   --   1.08239565E+02  8.51121011E+00  1.85050420E-01  6.52171160E+00
  15   15   15     N    7   --   9.80558932E+01  8.56880366E+00 -2.50032544E+00  6.59126622E+00
  16   16   16     N    7   --   1.16930329E+02  8.59703007E+00 -1.25603248E-01  6.58098870E+00
  17   17   17     N    7   --   9.79656311E+01  8.57417262E+00  2.89041168E+00  6.55097988E+00
  18   18   18     N    7   --   9.97485831E+01  8.58271339E+00  9.41004574E-01  6.59745735E+00
  19   19   19     N    7   --   1.00282053E+02  8.59617059E+00  1.04880161E+00  6.61705581E+00
  20   20   20     N    7   --   1.02258720E+02  8.45477854E+00 -1.83316190E-01  6.47889247E+00
  21   21   21     N    7   --   9.72264910E+01  8.64667070E+00  7.95855300E-01  6.58957442E+00
  22   22   22     N    7   --   9.97409194E+01  8.58009422E+00  7.40335641E-01  6.56421148E+00
  23   23   23     N    7   --   1.10536259E+02  8.55656186E+00  2.56052804E-01  6.55078439E+00
  24   24   24     N    7   --   1.00479406E+02  8.63304576E+00  4.76964225E-01  6.62739221E+00
  25   25   25     Mn   25  --   7.68421684E+01  2.29166782E+01  1.76124602E-01  1.36462235E+01
  26   26   26     Mn   25  --   9.57932302E+01  2.30516092E+01 -9.58885122E-02  1.37257453E+01
  27   27   27     Mn   25  --   1.00085208E+02  2.34411565E+01 -2.07365110E-03  1.36993272E+01
  28   28   28     Mn   25  --   8.57125635E+01  2.85679004E+01 -3.31476221E+00  1.37905366E+01
  29   29   29     Mn   25  --   7.67364562E+01  2.51389830E+01 -2.31756501E-01  1.36461900E+01
  30   30   30     Mn   25  --   7.70297240E+01  2.52918491E+01 -2.64288456E-01  1.36552780E+01
  31   31   31     Sn   50  --   2.07871427E+02  4.80508411E+01 -2.66403884E+00  1.40193970E+01
  32   32   32     Sn   50  --   2.06811859E+02  4.75871247E+01 -1.18908269E+01  1.35302649E+01
  33   33   33     Sn   50  --   1.32317577E+02  4.68553976E+01 -2.97166785E+00  1.28253146E+01
  34   34   34     Sn   50  --   9.50632779E+01  4.62745511E+01 -1.17091494E+00  1.20784739E+01
  35   35   35     Sn   50  --   2.07471219E+02  4.83196073E+01 -6.16666087E-01  1.41061881E+01
  36   36   36     Sn   50  --   1.62484105E+02  4.73051163E+01  1.07438330E-01  1.28866619E+01
  37   37   37     Sn   50  --   2.07859434E+02  4.79125248E+01 -3.33617226E+00  1.36024934E+01
  38   38   38     Sn   50  --   1.32583635E+02  6.82098093E+01 -2.46950548E+00  1.27987779E+01
  39   39   39     Sn   50  --   9.69224459E+01  4.75390763E+01 -1.23580638E+00  1.20792642E+01
  40   40   40     Sn   50  --   2.01454883E+02  5.17810368E+01  3.90970248E+00  1.41839021E+01
  41   41   41     Sn   50  --   1.76969067E+02  4.81145118E+01  1.25584307E-01  1.37047973E+01
  42   42   42     Sn   50  --   9.66297944E+01  4.62901427E+01  5.80215307E-01  1.20836801E+01
  43   43   43     Sn   50  --   2.07278280E+02  4.82437932E+01  1.36879572E+00  1.40291229E+01
  44   44   44     Sn   50  --   1.34477401E+02  4.65047993E+01 -8.59311118E-02  1.26339897E+01
  45   45   45     Sn   50  --   2.00630763E+02  6.16600647E+01  1.71971892E+01  1.36169116E+01
  46   46   46     Sn   50  --   1.30270467E+02  4.70211589E+01  6.77304150E-02  1.28116062E+01
  47   47   47     Sn   50  --   2.10455828E+02  4.82832890E+01 -1.53689608E+00  1.40613795E+01
  48   48   48     Sn   50  --   1.62420691E+02  4.71935144E+01 -5.75065419E-01  1.29019345E+01
  49   49   49     Sn   50  --   1.99737590E+02  4.77687388E+01  1.42264574E+00  1.35412594E+01
  50   50   50     Sn   50  --   1.30521626E+02  4.73955145E+01  1.00243294E+00  1.27975453E+01
  51   51   51     Sn   50  --   2.07025084E+02  4.80092537E+01 -1.11974985E+00  1.41652468E+01
  52   52   52     Sn   50  --   1.59362169E+02  4.82091258E+01 -2.86205425E-01  1.28356485E+01
  53   53   53     Sn   50  --   1.93339867E+02  4.87725941E+01 -2.23032971E+00  1.37934617E+01
  54   54   54     Sn   50  --   1.28482003E+02  4.65585327E+01 -5.25558058E-02  1.27426569E+01
------------------------------------------------------------------------------------------------
  Sum                            6.50252863E+03  1.48634705E+03 -1.51527194E-11  5.22000003E+02
```

critic2 took 12.9 s, reading the grids included, with 16 threads (AMD EPYC).

The error bar is the size of the change in each element's mean. It covers the settings, but neither the functional nor the choice of how to divide space.

| Element | First run (e) | Lighter settings (e) | ± |
| --- | --- | --- | --- |
| Mn | +1.305 | +1.306 | 0.002 |
| Sn | +0.760 | +0.757 | 0.003 |
| H | +0.371 | +0.388 | 0.017 |
| N | -1.571 | -1.574 | 0.003 |

Hirshfeld's rule divides space otherwise. It shares the density at each point among the atoms in proportion to their free, neutral densities, and usually gives smaller charges. Here it was applied to the smooth valence density of the first run.

```
* Integrated atomic properties
# Integrable properties 1 to 4
# Id   cp   ncp   Name  Z   mult     Volume            Pop             Lap          electrons
  1    1    1      H    1   --   4.12199466E+01  9.49447157E-01  9.23077998E-01  9.43510870E-01
  2    2    2      H    1   --   3.40988962E+01  9.67560611E-01  9.48510465E-01  9.61596132E-01
  3    3    3      H    1   --   3.43369939E+01  9.63363909E-01  9.34250729E-01  9.57561757E-01
  4    4    4      H    1   --   4.80261890E+01  9.41259009E-01  9.22998545E-01  9.36068429E-01
  5    5    5      H    1   --   3.34231049E+01  9.62057692E-01  9.43981166E-01  9.55734698E-01
  6    6    6      H    1   --   3.46987283E+01  9.64600328E-01  9.36534796E-01  9.58853418E-01
  7    7    7      N    7   --   6.41146494E+01  7.31938095E+00 -2.29790812E+00  5.33306281E+00
  8    8    8      N    7   --   5.74258726E+01  7.37820024E+00 -1.84220724E+00  5.34746711E+00
  9    9    9      N    7   --   5.64638610E+01  7.36464150E+00 -1.76927399E+00  5.36997584E+00
  10   10   10     N    7   --   5.61950694E+01  7.39995878E+00 -1.85060727E+00  5.35120459E+00
  11   11   11     N    7   --   6.15039815E+01  7.35230397E+00 -2.32455365E+00  5.34268364E+00
  12   12   12     N    7   --   5.53682329E+01  7.40197891E+00 -1.76160002E+00  5.37163292E+00
  13   13   13     N    7   --   5.63644457E+01  7.34511548E+00 -1.85407721E+00  5.35106016E+00
  14   14   14     N    7   --   6.24219097E+01  7.33856722E+00 -2.31414940E+00  5.34285814E+00
  15   15   15     N    7   --   5.63661566E+01  7.36378163E+00 -1.82349061E+00  5.35558175E+00
  16   16   16     N    7   --   6.39090369E+01  7.33267474E+00 -2.26989113E+00  5.35103880E+00
  17   17   17     N    7   --   5.71903331E+01  7.34492012E+00 -1.90030136E+00  5.33657702E+00
  18   18   18     N    7   --   5.67637367E+01  7.35179064E+00 -1.82789920E+00  5.35253805E+00
  19   19   19     N    7   --   5.64033643E+01  7.36823205E+00 -1.77404529E+00  5.36377668E+00
  20   20   20     N    7   --   6.17366951E+01  7.30886975E+00 -2.35089979E+00  5.32199442E+00
  21   21   21     N    7   --   5.60928234E+01  7.35020743E+00 -1.82982837E+00  5.35023385E+00
  22   22   22     N    7   --   5.75371374E+01  7.38348672E+00 -1.84156635E+00  5.34139334E+00
  23   23   23     N    7   --   6.23047883E+01  7.33022955E+00 -2.31453763E+00  5.34474260E+00
  24   24   24     N    7   --   5.62955599E+01  7.35935631E+00 -1.76670361E+00  5.36761186E+00
  25   25   25     Mn   25  --   1.21746069E+02  2.40730657E+01  1.62391141E+00  1.47830514E+01
  26   26   26     Mn   25  --   1.53109216E+02  2.41044545E+01  1.35411684E+00  1.47301370E+01
  27   27   27     Mn   25  --   1.59309585E+02  2.37576425E+01  1.36626563E+00  1.46981032E+01
  28   28   28     Mn   25  --   1.27710485E+02  2.60679050E+01  1.24281481E+00  1.47973097E+01
  29   29   29     Mn   25  --   1.20889802E+02  2.49431224E+01  1.59952228E+00  1.47804616E+01
  30   30   30     Mn   25  --   1.22299339E+02  2.45530310E+01  1.61133432E+00  1.47883787E+01
  31   31   31     Sn   50  --   2.03146919E+02  4.84836996E+01  2.60842041E-02  1.40061711E+01
  32   32   32     Sn   50  --   2.13091774E+02  4.85831397E+01  4.91652331E-01  1.39034137E+01
  33   33   33     Sn   50  --   1.60384900E+02  4.85363268E+01  1.37800303E+00  1.36997743E+01
  34   34   34     Sn   50  --   1.43091676E+02  4.87502476E+01  1.99093954E+00  1.35379098E+01
  35   35   35     Sn   50  --   1.98996357E+02  4.86236118E+01 -9.49376814E-03  1.40245621E+01
  36   36   36     Sn   50  --   1.93860289E+02  4.82759414E+01  1.36399703E+00  1.37027870E+01
  37   37   37     Sn   50  --   2.14376645E+02  4.94259888E+01  4.67939592E-01  1.39096455E+01
  38   38   38     Sn   50  --   1.61682791E+02  4.79961082E+01  1.37703747E+00  1.36889540E+01
  39   39   39     Sn   50  --   1.47160560E+02  4.79021983E+01  2.00207152E+00  1.35384497E+01
  40   40   40     Sn   50  --   1.92093940E+02  4.84662286E+01 -2.95157732E-02  1.40473984E+01
  41   41   41     Sn   50  --   1.83279984E+02  4.84215535E+01  4.85743588E-01  1.39124499E+01
  42   42   42     Sn   50  --   1.45840627E+02  4.82422013E+01  1.99528527E+00  1.35416648E+01
  43   43   43     Sn   50  --   2.02513796E+02  4.98242813E+01  1.33978106E-02  1.40168977E+01
  44   44   44     Sn   50  --   1.78344806E+02  4.87335812E+01  1.47014618E+00  1.36094361E+01
  45   45   45     Sn   50  --   2.08418311E+02  4.84043808E+01  4.66117282E-01  1.39145168E+01
  46   46   46     Sn   50  --   1.58882305E+02  4.81683338E+01  1.37815898E+00  1.37034753E+01
  47   47   47     Sn   50  --   2.03653425E+02  4.84918838E+01 -1.28165948E-02  1.40344781E+01
  48   48   48     Sn   50  --   1.92371998E+02  4.80091419E+01  1.35487765E+00  1.37071953E+01
  49   49   49     Sn   50  --   2.07068960E+02  4.83823560E+01  4.96414752E-01  1.38991177E+01
  50   50   50     Sn   50  --   1.59792605E+02  4.80761861E+01  1.38120686E+00  1.36969274E+01
  51   51   51     Sn   50  --   1.96721634E+02  4.85904429E+01 -2.61415936E-02  1.40385913E+01
  52   52   52     Sn   50  --   1.98093063E+02  4.81898232E+01  1.40090996E+00  1.36786605E+01
  53   53   53     Sn   50  --   1.95095654E+02  4.89954768E+01  4.49395409E-01  1.39144354E+01
  54   54   54     Sn   50  --   1.59239606E+02  4.82332353E+01  1.39481052E+00  1.36868875E+01
------------------------------------------------------------------------------------------------
  Sum                            6.50252863E+03  1.44944757E+03  2.03074890E-10  5.22000000E+02
```

critic2 took 42.4 s, reading the grids included, with 16 threads (AMD EPYC).

| Element | Valence | Mean N | Hirshfeld charge (e) | Bader charge (e) |
| --- | --- | --- | --- | --- |
| Mn | 15 | 14.763 | +0.237 | +1.305 |
| Sn | 14 | 13.809 | +0.191 | +0.760 |
| H | 1 | 0.952 | +0.048 | +0.371 |
| N | 5 | 5.350 | -0.350 | -1.571 |

The nominal charges are oxidation states that were assumed with the composition, and not calculated, so they need not be this structure's. Against them the mean Bader charges are Mn +1.30 for +2 (65%), Sn +0.76 for +2 (38%), H +0.37 for -1 (the opposite sign) and N -1.57 for -3 (52%).

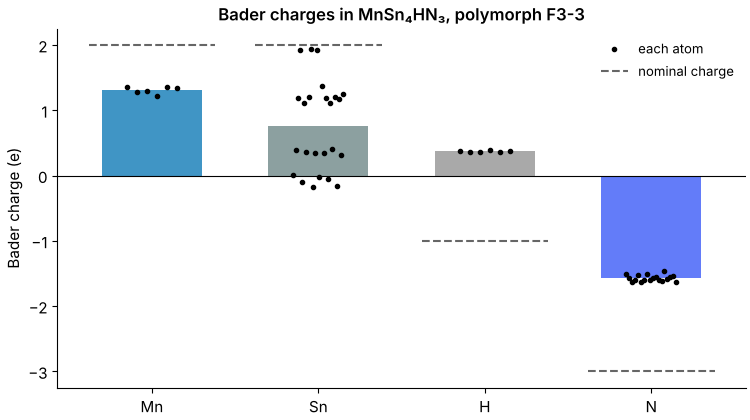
The Bader charge of each atom (dots) and each element's mean (bars), with the assumed nominal charges (dashed).

Neighbours are pairs with no third atom in the sphere that they span, and within 1.2 times either atom's nearest distance, with each distance scaled by the two covalent radii. A contact with under a fifth of the density of the densest one between the same elements is left out, as is one whose line dips twice. Along each pair's straight line the density of all electrons was interpolated, and its least value found. That lies close to the bond critical point of an unbent bond. It is low where closed shells touch, and higher where electrons are shared. Its place divides the distance into two radii.

| Pair | Distance (Å) | In the cell | Least density (e/Å³) | First radius (Å) | Second radius (Å) |
| --- | --- | --- | --- | --- | --- |
| H2–N5 | 1.027 | 1 | 2.203 | 0.26 | 0.77 |
| H4–N10 | 1.029 | 1 | 2.188 | 0.26 | 0.77 |
| H5–N14 | 1.029 | 1 | 2.208 | 0.26 | 0.77 |
| H3–N8 | 1.030 | 1 | 2.188 | 0.26 | 0.77 |
| H6–N17 | 1.030 | 1 | 2.189 | 0.26 | 0.77 |
| H1–N1 | 1.031 | 1 | 2.197 | 0.26 | 0.77 |
| Sn4–N6 | 2.024 | 1 | 0.809 | 1.03 | 0.99 |
| Sn9–N18 | 2.031 | 1 | 0.798 | 1.04 | 1.00 |
| Sn12–N3 | 2.041 | 1 | 0.781 | 1.04 | 1.00 |
| Sn12–N15 | 2.064 | 1 | 0.749 | 1.05 | 1.01 |
| Sn4–N9 | 2.065 | 1 | 0.744 | 1.05 | 1.01 |
| Sn9–N9 | 2.066 | 1 | 0.743 | 1.05 | 1.01 |
| Sn9–N12 | 2.071 | 1 | 0.736 | 1.06 | 1.01 |
| Sn12–N12 | 2.071 | 1 | 0.738 | 1.06 | 1.01 |
| Sn4–N15 | 2.082 | 1 | 0.721 | 1.06 | 1.02 |
| Sn14–N10 | 2.095 | 1 | 0.713 | 1.07 | 1.03 |
| Sn20–N13 | 2.102 | 1 | 0.694 | 1.07 | 1.03 |
| Sn4–N4 | 2.104 | 1 | 0.684 | 1.07 | 1.03 |
| Sn9–N7 | 2.115 | 1 | 0.669 | 1.08 | 1.04 |
| Sn24–N13 | 2.115 | 1 | 0.676 | 1.08 | 1.04 |
| Sn12–N11 | 2.127 | 1 | 0.654 | 1.08 | 1.04 |
| Sn14–N1 | 2.127 | 1 | 0.666 | 1.08 | 1.04 |
| Sn16–N2 | 2.140 | 1 | 0.650 | 1.09 | 1.05 |
| Sn3–N7 | 2.142 | 1 | 0.638 | 1.09 | 1.05 |
| Sn8–N4 | 2.142 | 1 | 0.638 | 1.09 | 1.05 |
| Sn3–N16 | 2.150 | 1 | 0.637 | 1.10 | 1.05 |
| Sn14–N14 | 2.150 | 1 | 0.635 | 1.07 | 1.07 |
| Sn16–N7 | 2.150 | 1 | 0.628 | 1.10 | 1.05 |
| Sn24–N16 | 2.157 | 1 | 0.628 | 1.10 | 1.06 |
| Sn24–N4 | 2.159 | 1 | 0.616 | 1.10 | 1.06 |
| Sn8–N2 | 2.161 | 1 | 0.623 | 1.10 | 1.06 |
| Sn16–N16 | 2.161 | 1 | 0.622 | 1.10 | 1.06 |
| Sn11–N6 | 2.168 | 1 | 0.599 | 1.11 | 1.06 |
| Sn2–N18 | 2.170 | 1 | 0.595 | 1.11 | 1.06 |
| Sn20–N2 | 2.171 | 1 | 0.609 | 1.09 | 1.09 |
| Sn19–N3 | 2.173 | 1 | 0.592 | 1.11 | 1.06 |
| Sn6–N5 | 2.175 | 1 | 0.606 | 1.09 | 1.09 |
| Sn18–N5 | 2.182 | 1 | 0.597 | 1.09 | 1.09 |
| Sn22–N8 | 2.183 | 1 | 0.597 | 1.09 | 1.09 |
| Sn22–N17 | 2.184 | 1 | 0.594 | 1.09 | 1.09 |
| Sn3–N11 | 2.188 | 1 | 0.585 | 1.09 | 1.09 |
| Sn20–N11 | 2.194 | 1 | 0.576 | 1.10 | 1.10 |
| Sn8–N11 | 2.198 | 1 | 0.574 | 1.10 | 1.10 |
| Sn18–N17 | 2.203 | 1 | 0.573 | 1.10 | 1.10 |
| Sn6–N8 | 2.205 | 1 | 0.571 | 1.10 | 1.10 |
| Sn22–N1 | 2.213 | 1 | 0.552 | 1.11 | 1.11 |
| Sn6–N14 | 2.237 | 1 | 0.531 | 1.12 | 1.12 |
| Sn18–N14 | 2.239 | 1 | 0.529 | 1.12 | 1.12 |
| Sn23–N15 | 2.266 | 1 | 0.492 | 1.13 | 1.13 |
| Sn7–N12 | 2.279 | 1 | 0.477 | 1.14 | 1.14 |
| Sn15–N9 | 2.287 | 1 | 0.469 | 1.14 | 1.14 |
| Mn4–N13 | 2.030 | 1 | 0.619 | 0.99 | 1.04 |
| Mn5–N6 | 2.035 | 1 | 0.599 | 1.00 | 1.04 |
| Mn1–N6 | 2.049 | 1 | 0.583 | 1.00 | 1.04 |
| Mn3–N17 | 2.055 | 1 | 0.587 | 1.01 | 1.05 |
| Mn6–N18 | 2.055 | 1 | 0.576 | 1.01 | 1.05 |
| Mn6–N3 | 2.055 | 1 | 0.578 | 1.01 | 1.05 |
| Mn4–N4 | 2.070 | 1 | 0.562 | 1.01 | 1.06 |
| Mn1–N3 | 2.071 | 1 | 0.557 | 1.01 | 1.06 |
| Mn2–N10 | 2.072 | 1 | 0.566 | 1.02 | 1.06 |
| Mn5–N18 | 2.074 | 1 | 0.552 | 1.02 | 1.06 |
| Mn3–N8 | 2.075 | 1 | 0.561 | 1.02 | 1.06 |
| Mn2–N5 | 2.080 | 1 | 0.553 | 1.02 | 1.06 |
| Mn3–N10 | 2.085 | 1 | 0.551 | 1.02 | 1.06 |
| Mn6–N9 | 2.088 | 1 | 0.533 | 1.02 | 1.06 |
| Mn5–N15 | 2.090 | 1 | 0.529 | 1.02 | 1.07 |
| Mn5–N13 | 2.091 | 1 | 0.525 | 1.02 | 1.07 |
| Mn4–N7 | 2.092 | 1 | 0.537 | 1.03 | 1.07 |
| Mn1–N2 | 2.094 | 1 | 0.521 | 1.03 | 1.07 |
| Mn1–N12 | 2.095 | 1 | 0.525 | 1.03 | 1.07 |
| Mn2–N1 | 2.095 | 1 | 0.536 | 1.03 | 1.07 |
| Mn6–N16 | 2.107 | 1 | 0.506 | 1.03 | 1.07 |
| Mn4–Sn10 | 2.870 | 1 | 0.231 | 1.29 | 1.58 |
| Mn2–Sn21 | 2.888 | 1 | 0.230 | 1.30 | 1.59 |
| Mn3–Sn5 | 3.028 | 1 | 0.180 | 1.36 | 1.67 |
| Sn10–Sn14 | 2.837 | 1 | 0.357 | 1.36 | 1.48 |
| Sn1–Sn3 | 2.872 | 1 | 0.332 | 1.38 | 1.49 |
| Sn13–Sn16 | 2.873 | 1 | 0.333 | 1.38 | 1.49 |
| Sn17–Sn20 | 2.876 | 1 | 0.333 | 1.38 | 1.50 |
| Sn21–Sn24 | 2.897 | 1 | 0.325 | 1.39 | 1.51 |
| Sn5–Sn8 | 2.909 | 1 | 0.315 | 1.40 | 1.51 |
| Sn17–Sn5 | 3.116 | 1 | 0.222 | 1.56 | 1.56 |
| Sn10–Sn21 | 3.141 | 1 | 0.214 | 1.57 | 1.57 |
| Sn11–Sn7 | 3.145 | 1 | 0.215 | 1.60 | 1.54 |
| Sn21–Sn5 | 3.162 | 1 | 0.205 | 1.58 | 1.58 |
| Sn11–Sn15 | 3.179 | 1 | 0.203 | 1.59 | 1.59 |
| Sn13–Sn17 | 3.184 | 1 | 0.203 | 1.59 | 1.59 |
| Sn1–Sn13 | 3.204 | 1 | 0.196 | 1.60 | 1.60 |
| Sn15–Sn2 | 3.208 | 1 | 0.197 | 1.60 | 1.60 |
| Sn17–Sn21 | 3.218 | 1 | 0.189 | 1.64 | 1.58 |
| Sn19–Sn23 | 3.228 | 1 | 0.190 | 1.61 | 1.61 |
| Sn1–Sn10 | 3.231 | 1 | 0.188 | 1.62 | 1.62 |
| Sn23–Sn7 | 3.232 | 1 | 0.190 | 1.62 | 1.62 |
| Sn11–Sn2 | 3.252 | 1 | 0.180 | 1.66 | 1.59 |
| Sn11–Sn19 | 3.265 | 1 | 0.175 | 1.63 | 1.63 |
| Sn2–Sn23 | 3.279 | 1 | 0.174 | 1.61 | 1.67 |
| Sn10–Sn13 | 3.300 | 1 | 0.166 | 1.65 | 1.65 |
| Sn15–Sn23 | 3.310 | 1 | 0.169 | 1.66 | 1.66 |
| Sn11–Sn23 | 3.311 | 1 | 0.169 | 1.66 | 1.66 |
| Sn15–Sn22 | 3.318 | 1 | 0.165 | 1.59 | 1.73 |
| Sn1–Sn17 | 3.339 | 1 | 0.157 | 1.67 | 1.67 |
| Sn10–Sn5 | 3.347 | 1 | 0.155 | 1.67 | 1.67 |
| Sn19–Sn7 | 3.377 | 1 | 0.152 | 1.69 | 1.69 |
| Sn13–Sn5 | 3.412 | 1 | 0.140 | 1.71 | 1.71 |
| Sn19–Sn7 | 3.424 | 1 | 0.142 | 1.71 | 1.71 |
| Sn1–Sn21 | 3.456 | 1 | 0.131 | 1.73 | 1.73 |
| Sn15–Sn19 | 3.477 | 1 | 0.128 | 1.74 | 1.74 |
| Sn11–Sn23 | 3.487 | 1 | 0.131 | 1.74 | 1.74 |
| Sn6–Sn7 | 3.519 | 1 | 0.120 | 1.83 | 1.69 |
| Sn18–Sn23 | 3.567 | 1 | 0.111 | 1.85 | 1.71 |
| Sn15–Sn2 | 3.586 | 1 | 0.112 | 1.79 | 1.79 |

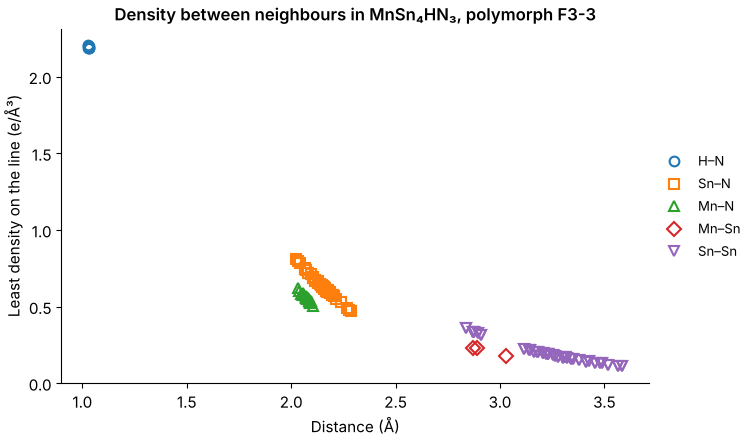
The least electron density on the straight line between each pair of neighbours, against their distance.

This is the density in e/Å³ along the densest contact of each pair of elements, against the share of the way from the first atom to the second.

| Share | H–N, 1.03 Å | Sn–N, 2.02 Å | Mn–N, 2.03 Å | Mn–Sn, 2.87 Å | Sn–Sn, 2.84 Å |
| --- | --- | --- | --- | --- | --- |
| 0.15 | 2.34 | 33.5 | 21.6 | 11.7 | 19.6 |
| 0.20 | 2.24 | 21.9 | 13.7 | 4.45 | 7.73 |
| 0.25 | 2.21 | 12 | 7.14 | 1.62 | 2.71 |
| 0.30 | 2.24 | 5.73 | 3.45 | 0.665 | 1.09 |
| 0.35 | 2.31 | 2.72 | 1.71 | 0.348 | 0.589 |
| 0.40 | 2.42 | 1.45 | 0.955 | 0.25 | 0.422 |
| 0.45 | 2.57 | 0.959 | 0.673 | 0.231 | 0.365 |
| 0.50 | 2.77 | 0.814 | 0.621 | 0.249 | 0.359 |
| 0.55 | 3 | 0.844 | 0.704 | 0.298 | 0.388 |
| 0.60 | 3.26 | 0.993 | 0.904 | 0.397 | 0.463 |
| 0.65 | 3.57 | 1.27 | 1.24 | 0.593 | 0.64 |
| 0.70 | 4.06 | 1.67 | 1.71 | 1.09 | 1.14 |
| 0.75 | 5.42 | 2.21 | 2.37 | 2.59 | 2.71 |
| 0.80 | 10.3 | 2.87 | 3.17 | 7.32 | 7.7 |
| 0.85 | 28.4 | 3.84 | 4.28 | 19 | 19.7 |

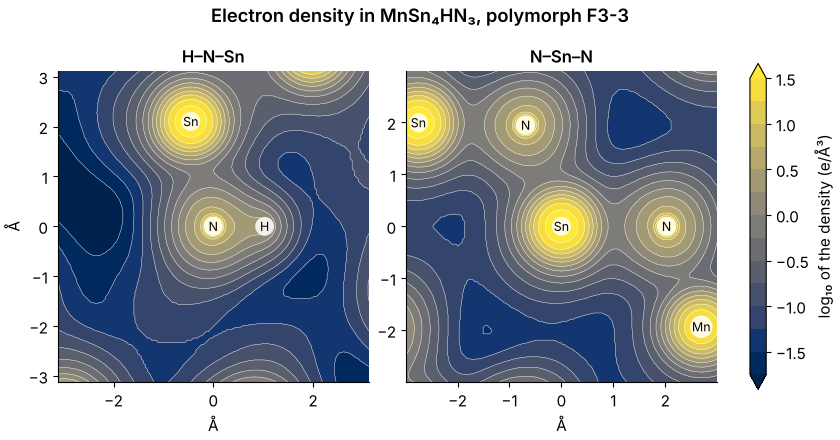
The density of all electrons in planes through H–N–Sn and N–Sn–N, with contours a quarter of a decade apart. Atoms within 0.35 Å of a plane are labelled.

The electron localisation function, ELF, is near 1 where electrons pair, 0.5 in a uniform gas, and near 0 between closed shells. It was found from the smooth valence orbitals, as the mean of the two spins', on a grid of 42×54×100 points, so it is only qualitative near a nucleus, and means nothing inside the cores. These are its values along the same lines.

| Share | H–N | Sn–N | Mn–N | Mn–Sn | Sn–Sn |
| --- | --- | --- | --- | --- | --- |
| 0.25 | 0.98 | 0.04 | 0.69 | 0.45 | 0.20 |
| 0.30 | 0.97 | 0.10 | 0.56 | 0.20 | 0.31 |
| 0.35 | 0.95 | 0.20 | 0.34 | 0.13 | 0.34 |
| 0.40 | 0.94 | 0.28 | 0.17 | 0.21 | 0.40 |
| 0.45 | 0.91 | 0.34 | 0.16 | 0.42 | 0.55 |
| 0.50 | 0.88 | 0.41 | 0.30 | 0.55 | 0.69 |
| 0.55 | 0.82 | 0.54 | 0.53 | 0.56 | 0.65 |
| 0.60 | 0.74 | 0.69 | 0.73 | 0.50 | 0.52 |
| 0.65 | 0.63 | 0.79 | 0.84 | 0.45 | 0.44 |
| 0.70 | 0.49 | 0.80 | 0.87 | 0.40 | 0.37 |
| 0.75 | 0.34 | 0.75 | 0.84 | 0.27 | 0.23 |

| Pair | Mean ELF where the density is least |
| --- | --- |
| H–N | 0.98 |
| Sn–N | 0.38 |
| Mn–N | 0.25 |
| Mn–Sn | 0.44 |
| Sn–Sn | 0.46 |

Its maxima above 0.6 that lie over 0.45 Å from every nucleus mark bonding pairs, lone pairs, or the closed outer shell of an anion or a cation. One this close to a heavy atom can lie inside its core. In a void with almost no density the function is unreliable. Those over 0.5 Å beyond the nearest atom's covalent radius aren't listed. This is the highest beside each site.

| Nearest site | ELF | Fractional position | Distance (Å) | Next nearest | Its distance (Å) |
| --- | --- | --- | --- | --- | --- |
| N1 | 0.89 | 0.595 0.889 0.070 | 0.68 | H1 | 1.43 |
| N8 | 0.89 | 0.119 0.556 0.080 | 0.66 | Mn3 | 1.44 |
| N5 | 0.89 | 0.810 0.130 0.060 | 0.62 | H2 | 1.41 |
| N17 | 0.89 | 0.738 0.556 0.070 | 0.61 | H6 | 1.33 |
| N10 | 0.89 | 0.952 0.889 0.060 | 0.64 | Mn2 | 1.46 |
| N14 | 0.88 | 0.262 0.204 0.080 | 0.66 | H5 | 1.41 |
| N15 | 0.88 | 0.071 0.574 0.480 | 0.62 | Mn5 | 1.49 |
| N4 | 0.88 | 0.929 0.722 0.650 | 0.65 | Mn4 | 1.43 |
| N12 | 0.88 | 0.238 0.241 0.470 | 0.63 | Mn1 | 1.50 |
| N2 | 0.88 | 0.500 0.352 0.600 | 0.59 | Mn1 | 1.52 |
| N9 | 0.88 | 0.762 0.889 0.470 | 0.61 | Mn6 | 1.49 |
| N7 | 0.88 | 0.167 0.963 0.650 | 0.65 | Mn4 | 1.46 |
| N16 | 0.88 | 0.643 0.000 0.590 | 0.69 | Mn6 | 1.42 |
| N13 | 0.87 | 0.357 0.667 0.600 | 0.62 | Mn5 | 1.52 |
| N6 | 0.87 | 0.429 0.556 0.480 | 0.61 | Mn5 | 1.42 |
| N18 | 0.87 | 0.405 0.889 0.470 | 0.58 | Mn6 | 1.47 |
| N3 | 0.87 | 0.643 0.111 0.460 | 0.64 | Mn6 | 1.48 |
| N11 | 0.86 | 0.095 0.389 0.640 | 0.65 | Sn20 | 1.58 |
| Mn2 | 0.72 | 0.786 0.963 0.070 | 0.46 | N1 | 1.95 |
| Mn1 | 0.72 | 0.429 0.296 0.480 | 0.46 | N12 | 1.87 |
| Mn3 | 0.72 | 0.000 0.648 0.050 | 0.46 | N10 | 1.85 |
| Mn5 | 0.72 | 0.286 0.630 0.480 | 0.47 | N6 | 1.87 |
| Mn4 | 0.72 | 0.119 0.759 0.680 | 0.46 | N4 | 1.92 |
| Mn6 | 0.71 | 0.643 0.981 0.480 | 0.46 | N3 | 1.86 |
| Sn14 | 0.68 | 0.262 0.870 0.940 | 1.36 | Sn10 | 1.59 |
| Sn18 | 0.68 | 0.571 0.315 0.210 | 1.41 | Sn19 | 2.61 |
| Sn24 | 0.68 | 0.690 0.833 0.780 | 1.43 | Sn21 | 1.51 |
| Sn6 | 0.67 | 0.214 0.278 0.210 | 1.37 | Sn7 | 2.34 |
| Sn2 | 0.67 | 0.190 0.796 0.240 | 1.52 | H4 | 2.17 |
| Sn8 | 0.66 | 0.857 0.500 0.780 | 1.40 | Sn5 | 1.53 |
| Sn20 | 0.66 | 0.286 0.463 0.770 | 1.37 | Sn17 | 1.59 |
| Sn16 | 0.66 | 0.548 0.204 0.770 | 1.37 | Sn13 | 1.57 |
| Sn3 | 0.66 | 0.952 0.167 0.770 | 1.35 | Sn1 | 1.57 |
| Sn21 | 0.64 | 0.786 0.944 0.940 | 1.45 | Mn2 | 1.70 |
| Sn19 | 0.63 | 0.524 0.056 0.250 | 1.45 | H1 | 1.90 |
| Sn22 | 0.63 | 0.524 0.630 0.220 | 1.39 | Sn15 | 2.31 |
| Sn17 | 0.62 | 0.405 0.611 0.950 | 1.50 | H6 | 2.13 |
| Sn7 | 0.62 | 0.048 0.037 0.250 | 1.50 | H4 | 2.10 |
| Sn5 | 0.62 | 0.857 0.519 0.950 | 1.45 | Mn3 | 1.85 |
| Sn10 | 0.60 | 0.119 0.796 0.770 | 1.41 | Mn4 | 1.69 |

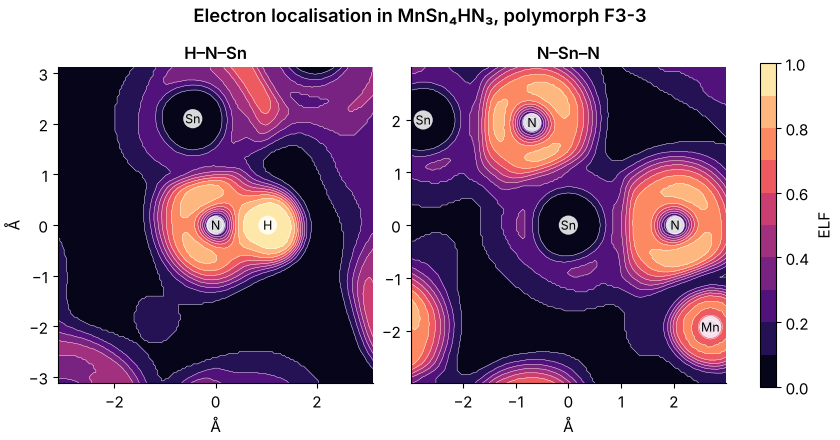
The electron localisation function of the valence electrons in planes through H–N–Sn and N–Sn–N. Atoms within 0.35 Å of a plane are labelled, and values inside their cores mean nothing. Any specks or ragged edges where the density is low are numerical noise.

VASP averages an electron's electrostatic energy in the smooth density over a small sphere round each nucleus. Between atoms of one element, a lower energy tends to bind the core electrons more tightly. It isn't a core level, which also feels exchange and correlation, and the true shape of the atom's own shells inside its sphere. So calculated core levels can split by more or less. These are VASP's values in eV, with the atoms in order of atomic number.

```
 average (electrostatic) potential at core
       1 -34.2073       2 -33.8939       3 -33.9580       4 -33.9059       5 -34.2077
       6 -33.8965       7-121.5187       8-121.4947       9-120.8207      10-121.6679
      11-121.1897      12-120.7086      13-121.6917      14-121.2301      15-121.2981
      16-121.1884      17-122.0350      18-121.4017      19-121.1265      20-121.6664
      21-121.3778      22-121.5745      23-121.1907      24-120.8359      25 -93.2528
      26 -93.8768      27 -93.9242      28 -94.0996      29 -93.2104      30 -93.2485
      31 -80.7034      32 -80.7034      33 -81.5399      34 -81.3776      35 -80.7483
      36 -80.8369      37 -80.8104      38 -81.5654      39 -81.3886      40 -80.7292
      41 -80.6793      42 -81.4626      43 -80.6334      44 -81.3771      45 -80.7732
      46 -81.4108      47 -80.6098      48 -80.8180      49 -80.7220      50 -81.3956
      51 -80.6837      52 -80.8272      53 -80.8325      54 -81.4118
```

| Site | Energy at the core (eV) | Below the element's mean (eV) | Madelung potential of the Bader charges (V) | Of the nominal charges (V) |
| --- | --- | --- | --- | --- |
| Mn1 | -93.253 | -0.35 | -22.34 | -44.72 |
| Mn2 | -93.877 | +0.27 | -11.73 | -31.77 |
| Mn3 | -93.924 | +0.32 | -12.23 | -35.11 |
| Mn4 | -94.100 | +0.50 | -15.83 | -21.86 |
| Mn5 | -93.210 | -0.39 | -22.35 | -44.01 |
| Mn6 | -93.249 | -0.35 | -22.16 | -44.83 |
| Sn1 | -80.703 | -0.30 | +3.02 | +7.62 |
| Sn2 | -80.703 | -0.30 | -4.24 | -16.70 |
| Sn3 | -81.540 | +0.54 | -14.01 | -17.67 |
| Sn4 | -81.378 | +0.38 | -25.85 | -44.33 |
| Sn5 | -80.748 | -0.25 | +4.00 | +11.17 |
| Sn6 | -80.837 | -0.16 | -9.10 | -34.25 |
| Sn7 | -80.810 | -0.19 | -3.13 | -15.56 |
| Sn8 | -81.565 | +0.56 | -14.13 | -16.10 |
| Sn9 | -81.389 | +0.39 | -25.84 | -45.25 |
| Sn10 | -80.729 | -0.27 | +4.74 | +14.86 |
| Sn11 | -80.679 | -0.32 | -3.56 | -13.23 |
| Sn12 | -81.463 | +0.46 | -25.77 | -44.95 |
| Sn13 | -80.633 | -0.37 | +3.12 | +7.17 |
| Sn14 | -81.377 | +0.38 | -11.82 | -28.26 |
| Sn15 | -80.773 | -0.23 | -3.04 | -15.36 |
| Sn16 | -81.411 | +0.41 | -14.34 | -17.48 |
| Sn17 | -80.610 | -0.39 | +3.28 | +8.95 |
| Sn18 | -80.818 | -0.18 | -9.00 | -34.55 |
| Sn19 | -80.722 | -0.28 | -4.04 | -16.49 |
| Sn20 | -81.396 | +0.39 | -14.55 | -16.97 |
| Sn21 | -80.684 | -0.32 | +4.62 | +13.96 |
| Sn22 | -80.827 | -0.17 | -9.71 | -34.31 |
| Sn23 | -80.832 | -0.17 | -2.70 | -12.89 |
| Sn24 | -81.412 | +0.41 | -14.80 | -15.84 |
| H1 | -34.207 | +0.20 | -9.35 | -23.69 |
| H2 | -33.894 | -0.12 | -10.93 | -17.95 |
| H3 | -33.958 | -0.05 | -10.81 | -22.00 |
| H4 | -33.906 | -0.11 | -10.18 | -24.00 |
| H5 | -34.208 | +0.20 | -10.57 | -21.18 |
| H6 | -33.897 | -0.12 | -11.14 | -20.94 |
| N1 | -121.519 | +0.18 | +19.33 | +8.16 |
| N2 | -121.495 | +0.16 | +12.11 | +21.97 |
| N3 | -120.821 | -0.51 | +12.47 | +15.50 |
| N4 | -121.668 | +0.33 | +14.02 | +23.83 |
| N5 | -121.190 | -0.14 | +18.61 | +8.05 |
| N6 | -120.709 | -0.63 | +12.26 | +16.26 |
| N7 | -121.692 | +0.36 | +13.69 | +22.04 |
| N8 | -121.230 | -0.10 | +18.53 | +6.31 |
| N9 | -121.298 | -0.04 | +12.98 | +14.50 |
| N10 | -121.188 | -0.15 | +20.63 | +10.51 |
| N11 | -122.035 | +0.70 | +12.77 | +21.29 |
| N12 | -121.402 | +0.07 | +12.77 | +14.44 |
| N13 | -121.126 | -0.21 | +13.28 | +24.25 |
| N14 | -121.666 | +0.33 | +17.84 | +5.01 |
| N15 | -121.378 | +0.04 | +12.80 | +15.26 |
| N16 | -121.575 | +0.24 | +12.18 | +21.77 |
| N17 | -121.191 | -0.14 | +18.90 | +6.95 |
| N18 | -120.836 | -0.50 | +12.41 | +15.83 |

The Madelung potentials are Ewald sums over point charges at the other nuclei. A higher one binds electrons more tightly, but it leaves out the atom's own charge and the shapes of its neighbours, so it need not follow small shifts. Their energy, E = ½ Σ qV, is -8.11 eV per atom with the Bader charges and -17.44 with the nominal ones.

## Thermal expansion and heat capacity of polymorph F3-3

The phonons here are calculated in the learned interatomic potential that was used for the structure search.

A harmonic crystal doesn't expand. A real one does because its frequencies change with strain, so that straining it can lower the phonons' free energy at the cost of some elastic energy. Two routes are taken. The first expands to first order about the static structure, which gives every direction. The second finds the least of the free energy over several volumes, which also gives the bulk modulus against temperature, but it keeps the static shape of the cell at each volume. Neither includes the change of frequency that the phonons' own amplitudes bring.

### Polymorph F3-3

The structure (P1, 54 atoms) was taken from DFT and relaxed again in the learned potential, since phonons need a structure at rest in the forces that are used. Its volume went from 17.844 to 17.645 Å³ per atom, a change of −1.1%, and the furthest that an atom moved within the cell was 0.136 Å. The conventional cell is then a = 6.785, b = 8.804 and c = 16.591 Å, with α = 98.0°, β = 96.5° and γ = 101.2°.

The force constants come from moving each of the 54 atoms of the primitive cell by ±0.02 Å along three axes, in a supercell of 2268 atoms whose shortest repeat is 36.0 Å. On a mesh of 10×8×4 wave vectors, which avoids Γ, the frequencies reach 100.40 THz and average 12.43 THz. As interpolated, the lowest is imaginary, at 1.15i THz, and the 0.24% of the modes that are imaginary or under 0.1 THz are left out of every sum.

The softest interpolated modes were calculated again in supercells that hold their wave vectors, which are given in the conventional cell's reciprocal axes.

| q | Atoms in the supercell | Lowest mode as interpolated (THz) | Calculated directly (THz) |
| --- | --- | --- | --- |
| (−1/3, −1/6, 1/3) | 324 | 1.20i | 1.20i |
| (1/2, 0, 0) | 108 | 1.14i | 1.15i |

The mesh's modes are spread as follows, per atom of the crystal. Each mode is divided among the elements by their shares of its kinetic energy.

| Frequency (THz) | All | H | N | Mn | Sn |
| --- | --- | --- | --- | --- | --- |
| 0.00 to 3.35 | 0.9498 | 0.0020 | 0.0362 | 0.0706 | 0.8410 |
| 3.35 to 6.69 | 0.6192 | 0.0017 | 0.0439 | 0.1805 | 0.3930 |
| 6.69 to 10.04 | 0.1213 | 0.0018 | 0.0270 | 0.0467 | 0.0458 |
| 10.04 to 13.39 | 0.2074 | 0.0088 | 0.1730 | 0.0119 | 0.0137 |
| 13.39 to 16.74 | 0.5296 | 0.0102 | 0.4774 | 0.0219 | 0.0202 |
| 16.74 to 20.08 | 0.2139 | 0.0014 | 0.1993 | 0.0014 | 0.0118 |
| 20.08 to 23.43 | 0.0741 | 0.0510 | 0.0224 | 0.0002 | 0.0006 |
| 23.43 to 26.78 | 0.1111 | 0.1013 | 0.0095 | 0.0001 | 0.0003 |
| 26.78 to 30.12 | 0.0370 | 0.0339 | 0.0031 | 0.0000 | 0.0001 |
| 30.12 to 33.47 | 0.0185 | 0.0174 | 0.0011 | 0.0000 | 0.0001 |
| 97.07 to 100.41 | 0.1111 | 0.1039 | 0.0072 | 0.0000 | 0.0000 |

#### Heat capacity and entropy

With x = hν/kT, a mode adds k·x²eˣ/(eˣ − 1)² to the heat capacity, k[x/(eˣ − 1) − ln(1 − e⁻ˣ)] to the entropy, and hν/2 + kT ln(1 − e⁻ˣ) to the free energy. These are averaged over the mesh, and given per atom. The mean square frequency is 500.25 THz², which corresponds to a Debye temperature of (h/k)·√(5⟨ν²⟩/3) = 1386 K.

| T (K) | Free energy (meV) | Energy (meV) | Entropy (k) | Cv (k) | Cv (J/(g K)) |
| --- | --- | --- | --- | --- | --- |
| 0 | 77.09 | 77.09 | 0.0000 | 0.0000 | 0.0000 |
| 30 | 76.93 | 77.47 | 0.2118 | 0.4347 | 0.0568 |
| 40 | 76.68 | 77.94 | 0.3665 | 0.6461 | 0.0844 |
| 50 | 76.29 | 78.58 | 0.5305 | 0.8246 | 0.1077 |
| 75 | 74.71 | 80.73 | 0.9306 | 1.1460 | 0.1497 |
| 100 | 72.31 | 83.44 | 1.2918 | 1.3652 | 0.1783 |
| 125 | 69.17 | 86.58 | 1.6160 | 1.5425 | 0.2015 |
| 150 | 65.37 | 90.07 | 1.9113 | 1.6983 | 0.2219 |
| 200 | 55.97 | 97.98 | 2.4372 | 1.9599 | 0.2560 |
| 250 | 44.46 | 106.87 | 2.8971 | 2.1606 | 0.2823 |
| 300 | 31.08 | 116.52 | 3.3050 | 2.3110 | 0.3019 |
| 350 | 16.04 | 126.73 | 3.6701 | 2.4233 | 0.3166 |
| 400 | −0.49 | 137.37 | 3.9995 | 2.5080 | 0.3276 |
| 450 | −18.38 | 148.32 | 4.2988 | 2.5728 | 0.3361 |
| 500 | −37.50 | 159.52 | 4.5726 | 2.6232 | 0.3427 |
| 600 | −79.05 | 182.46 | 5.0577 | 2.6955 | 0.3521 |
| 700 | −124.48 | 205.91 | 5.4771 | 2.7446 | 0.3585 |
| 800 | −173.30 | 229.72 | 5.8461 | 2.7804 | 0.3632 |
| 900 | −225.12 | 253.80 | 6.1752 | 2.8081 | 0.3668 |
| 1000 | −279.64 | 278.10 | 6.4723 | 2.8304 | 0.3698 |

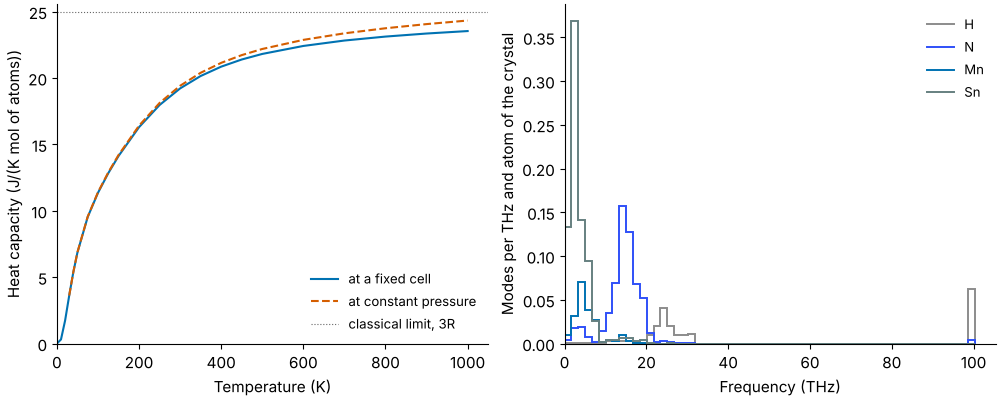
The lattice's heat capacity in F3-3 (left), and the density of the phonons from which it comes, divided among the elements by their shares of each mode's kinetic energy (right).

#### Stiffness

The cell was strained by ±0.6% in each of the six Voigt directions, with shears as engineering strains, and its atoms were relaxed each time. x, y and z are the Cartesian axes in which the conventional cell's unit vectors are a = (1.000, 0.004, 0.003), b = (−0.198, 0.980, 0.003), c = (−0.115, −0.168, 0.979). Stresses are in GPa, and positive in tension.

| Strain | xx | yy | zz | yz | xz | xy | Energy (meV/atom) | Largest shift (Å) |
| --- | --- | --- | --- | --- | --- | --- | --- | --- |
| +xx | 0.741 | 0.347 | 0.112 | 0.007 | 0.002 | 0.002 | 0.248 | 0.025 |
| −xx | −0.761 | −0.353 | −0.120 | −0.008 | 0.000 | −0.003 | 0.250 | 0.026 |
| +yy | 0.344 | 0.709 | 0.101 | 0.002 | 0.000 | −0.007 | 0.236 | 0.038 |
| −yy | −0.357 | −0.723 | −0.107 | −0.004 | 0.002 | 0.007 | 0.240 | 0.038 |
| +zz | 0.108 | 0.095 | 0.387 | 0.007 | 0.009 | 0.002 | 0.132 | 0.033 |
| −zz | −0.121 | −0.107 | −0.439 | −0.009 | −0.007 | −0.003 | 0.145 | 0.033 |
| +yz | 0.008 | 0.004 | 0.010 | 0.044 | 0.000 | 0.003 | 0.016 | 0.032 |
| −yz | −0.008 | −0.002 | −0.012 | −0.045 | −0.002 | −0.004 | 0.015 | 0.032 |
| +xz | 0.002 | 0.000 | 0.002 | 0.002 | 0.044 | 0.014 | 0.017 | 0.041 |
| −xz | −0.003 | −0.002 | −0.012 | −0.005 | −0.042 | −0.015 | 0.015 | 0.041 |
| +xy | 0.002 | −0.010 | −0.002 | 0.002 | 0.018 | 0.201 | 0.066 | 0.017 |
| −xy | −0.001 | 0.004 | −0.002 | −0.004 | −0.015 | −0.201 | 0.068 | 0.018 |

Each column of the stiffness is the difference between two such stresses over 0.012. So C₁₁ = (0.741 − (−0.761))/0.012 = 125.1 GPa. Making the matrix symmetric and giving it the relaxed structure's symmetry changes no entry by more than 0.3 GPa.

| C (GPa) | xx | yy | zz | yz | xz | xy |
| --- | --- | --- | --- | --- | --- | --- |
| xx | 125.1 | 58.4 | 19.2 | 1.3 | 0.3 | 0.4 |
| yy | 58.4 | 119.4 | 17.1 | 0.5 | 0.0 | −1.1 |
| zz | 19.2 | 17.1 | 68.9 | 1.6 | 1.3 | 0.2 |
| yz | 1.3 | 0.5 | 1.6 | 7.4 | 0.3 | 0.5 |
| xz | 0.3 | 0.0 | 1.3 | 0.3 | 7.2 | 2.6 |
| xy | 0.4 | −1.1 | 0.2 | 0.5 | 2.6 | 33.5 |

Its least eigenvalue is 6.8 GPa, so it resists every strain. Its inverse is the compliance S, and one over the sum of S's upper left nine entries is the static bulk modulus under even pressure, 47.6 GPa.

#### Grüneisen parameters

The force constants were calculated again in each of the twelve strained cells. A mode with eigenvector e and angular frequency ω then has γᵢ = −⟨e|∂D/∂εᵢ|e⟩/(2ω²) = −∂ln ω/∂εᵢ, where D is the dynamical matrix, and its volume parameter is the mean of γ along x, y and z. The optical modes at Γ are these. Modes within 0.005 THz share their mean. No separate long-range electric term is added to the phonons, so the splitting of longitudinal from transverse optical modes is missing at Γ and rough near it.

| Mode | THz | Mostly | γ xx | γ yy | γ zz | γ volume |
| --- | --- | --- | --- | --- | --- | --- |
| 4 | 0.54 | Sn 75% | 1.26 | −2.37 | 0.07 | −0.35 |
| 5 | 0.71 | Sn 79% | 1.72 | 0.94 | 1.95 | 1.54 |
| 6 | 0.73 | Sn 92% | 1.10 | 0.43 | 0.87 | 0.80 |
| 7 | 0.86 | Sn 94% | −1.41 | 4.12 | −0.29 | 0.80 |
| 8 | 0.96 | Sn 97% | 0.99 | 5.02 | 0.24 | 2.08 |
| 9 | 1.17 | Sn 98% | 0.81 | 3.89 | 0.08 | 1.59 |
| 10 | 1.23 | Sn 96% | 2.25 | 3.95 | 0.10 | 2.10 |
| 11 | 1.26 | Sn 98% | 2.63 | 0.61 | −0.86 | 0.80 |
| 12 | 1.37 | Sn 96% | −0.95 | 3.02 | −0.44 | 0.54 |
| 13 | 1.45 | Sn 91% | −0.03 | −0.72 | −0.19 | −0.31 |
| 14 | 1.49 | Sn 90% | −0.65 | −0.10 | −0.31 | −0.36 |
| 15 | 1.56 | Sn 92% | 1.57 | 5.93 | 0.03 | 2.51 |
| 16 | 1.60 | Sn 95% | 0.23 | 4.35 | 0.66 | 1.75 |
| 17 | 1.65 | Sn 88% | 1.28 | 1.08 | 2.05 | 1.47 |
| 18 | 1.74 | Sn 72% | 0.37 | 2.32 | 0.89 | 1.19 |
| 19 | 1.75 | Sn 83% | 0.79 | 2.86 | 0.35 | 1.33 |
| 20 | 1.83 | Sn 79% | 0.74 | 1.27 | 2.04 | 1.35 |
| 21 | 1.87 | Sn 94% | 2.34 | 0.46 | 0.07 | 0.96 |
| 22 | 1.96 | Sn 96% | 2.42 | 3.59 | 0.12 | 2.05 |
| 23 | 2.01 | Sn 94% | 1.56 | 2.23 | 0.41 | 1.40 |
| 24 | 2.06 | Sn 86% | 0.21 | 2.01 | 1.15 | 1.12 |
| 25 | 2.11 | Sn 76% | −0.03 | 1.04 | 0.00 | 0.34 |
| 26 | 2.15 | Sn 92% | 1.13 | 1.38 | 1.54 | 1.35 |
| 27 | 2.20 | Sn 87% | 2.19 | 1.65 | 0.82 | 1.55 |
| 28 | 2.22 | Sn 91% | 1.26 | 2.73 | 1.48 | 1.82 |
| 29 | 2.25 | Sn 93% | 1.19 | 3.44 | 0.44 | 1.69 |
| 30 | 2.30 | Sn 91% | 2.51 | 1.75 | 0.70 | 1.66 |
| 31 | 2.37 | Sn 85% | 0.07 | 1.24 | 0.09 | 0.47 |
| 32 | 2.39 | Sn 90% | 0.10 | 0.34 | 0.89 | 0.44 |
| 33 | 2.40 | Sn 92% | 0.44 | 0.58 | 1.51 | 0.84 |
| 34 | 2.45 | Sn 84% | 0.08 | 0.02 | 0.45 | 0.18 |
| 35 | 2.46 | Sn 83% | −0.22 | 1.26 | 0.26 | 0.43 |
| 36 | 2.49 | Sn 92% | 0.36 | 1.31 | 0.46 | 0.71 |
| 37 | 2.52 | Sn 82% | 0.26 | 0.60 | 0.36 | 0.41 |
| 38 | 2.58 | Sn 91% | 1.41 | 2.15 | 0.63 | 1.40 |
| 39 | 2.63 | Sn 91% | 0.75 | 1.27 | 1.68 | 1.23 |
| 40 | 2.67 | Sn 87% | 0.18 | 0.42 | 1.36 | 0.65 |
| 41 | 2.69 | Sn 84% | 0.59 | 1.49 | 0.97 | 1.01 |
| 42 | 2.71 | Sn 89% | 0.34 | 0.38 | 1.57 | 0.76 |
| 43 | 2.76 | Sn 91% | 0.58 | 0.51 | 1.54 | 0.88 |
| 44 | 2.80 | Sn 92% | 0.12 | 0.78 | 0.78 | 0.56 |
| 45 | 2.86 | Sn 87% | 0.70 | 1.57 | 0.49 | 0.92 |
| 46 | 2.92 | Sn 94% | 0.32 | 2.18 | 0.87 | 1.12 |
| 47 | 2.94 | Sn 89% | 0.38 | 0.91 | 0.76 | 0.68 |
| 48 | 2.95 | Sn 88% | 0.39 | 0.87 | 1.08 | 0.78 |
| 49 | 3.04 | Sn 83% | 0.31 | 0.67 | 0.71 | 0.56 |
| 50 | 3.06 | Sn 80% | 0.11 | 0.85 | 0.33 | 0.43 |
| 51 | 3.14 | Sn 80% | −0.04 | 1.04 | 0.38 | 0.46 |
| 52 | 3.20 | Sn 89% | 0.72 | 2.03 | 2.05 | 1.60 |
| 53 | 3.32 | Sn 74% | 1.04 | 0.96 | 0.91 | 0.97 |
| 54 | 3.44 | Sn 79% | 0.56 | 0.63 | 0.84 | 0.68 |
| 55 | 3.49 | Sn 48% | −0.04 | 0.40 | 0.80 | 0.39 |
| 56 | 3.51 | Sn 68% | −0.63 | 0.22 | 0.04 | −0.12 |
| 57 | 3.66 | Sn 72% | −0.20 | 0.27 | 0.20 | 0.09 |
| 58 | 3.79 | Sn 56% | 0.09 | 0.15 | 0.35 | 0.20 |
| 59 | 3.83 | Sn 73% | 0.18 | 0.41 | 0.38 | 0.33 |
| 60 | 3.90 | Sn 68% | 0.11 | 0.38 | 0.18 | 0.22 |
| 61 | 3.95 | Sn 46% | 0.18 | −0.18 | 0.01 | 0.00 |
| 62 | 3.99 | Sn 63% | −0.14 | 0.10 | 0.20 | 0.05 |
| 63 | 4.02 | Sn 50% | 0.09 | 0.15 | 0.44 | 0.23 |
| 64 | 4.08 | Sn 71% | 0.11 | 0.04 | 0.70 | 0.28 |
| 65 | 4.09 | Sn 49% | 0.39 | −0.07 | 0.16 | 0.16 |
| 66 | 4.16 | Sn 51% | 0.22 | 0.06 | 0.23 | 0.17 |
| 67 | 4.31 | Sn 68% | 0.62 | 0.20 | 0.83 | 0.55 |
| 68 | 4.45 | Sn 52% | −0.08 | −0.02 | 0.21 | 0.04 |
| 69 | 4.51 | Sn 57% | 0.22 | −0.08 | 0.55 | 0.23 |
| 70 | 4.57 | Sn 46% | −0.03 | 0.41 | 0.33 | 0.24 |
| 71 | 4.65 | Sn 63% | −0.07 | 0.26 | 0.91 | 0.37 |
| 72 | 4.84 | Mn 45% | 0.00 | 0.66 | 0.67 | 0.44 |
| 73 | 5.07 | Mn 49% | −0.27 | −0.10 | 0.41 | 0.01 |
| 74 | 5.13 | Sn 80% | 0.00 | 0.00 | 1.21 | 0.40 |
| 75 | 5.23 | Sn 84% | 0.11 | 0.24 | 1.00 | 0.45 |
| 76 | 5.29 | Sn 88% | 0.32 | 0.16 | 1.15 | 0.55 |
| 77 | 5.30 | Sn 89% | 0.42 | 0.25 | 1.07 | 0.58 |
| 78 | 5.49 | Sn 76% | 0.17 | 0.57 | 1.69 | 0.81 |
| 79 | 5.65 | Sn 58% | −0.27 | 0.22 | 0.90 | 0.28 |
| 80 | 6.02 | Sn 69% | 0.55 | 0.29 | 0.63 | 0.49 |
| 81 | 6.20 | Sn 71% | 0.72 | 0.38 | 0.45 | 0.52 |
| 82 | 6.32 | Sn 78% | 0.52 | 0.44 | 0.50 | 0.49 |
| 83 | 6.58 | Sn 54% | 0.78 | 0.18 | 0.33 | 0.43 |
| 84 | 6.64 | Sn 65% | 0.77 | 0.39 | 0.46 | 0.54 |
| 85 | 6.73 | Sn 70% | 0.71 | 0.56 | 0.40 | 0.56 |
| 86 | 6.76 | Sn 61% | 0.72 | 0.24 | 0.40 | 0.45 |
| 87 | 6.96 | Sn 50% | 0.40 | 0.58 | 0.48 | 0.49 |
| 88 | 7.17 | Mn 58% | 0.09 | 0.32 | 0.31 | 0.24 |
| 89 | 7.32 | Mn 57% | 0.35 | 0.59 | 0.45 | 0.46 |
| 90 | 7.57 | Mn 52% | 0.09 | 0.41 | 0.49 | 0.33 |
| 91 | 9.26 | N 72% | 0.33 | 1.28 | 0.66 | 0.75 |
| 92 | 10.26 | N 75% | 0.40 | 0.54 | 0.78 | 0.57 |
| 93 | 10.58 | N 74% | 0.52 | 0.81 | 1.07 | 0.80 |
| 94 | 10.85 | N 76% | 1.29 | 1.12 | 0.88 | 1.10 |
| 95 | 11.11 | N 76% | 1.03 | 0.52 | 0.57 | 0.71 |
| 96 | 11.35 | N 80% | 1.41 | 0.87 | 0.85 | 1.05 |
| 97 | 11.88 | N 89% | 1.38 | 0.57 | −0.69 | 0.42 |
| 98 | 12.27 | N 87% | 1.24 | 0.69 | −0.10 | 0.61 |
| 99 | 12.44 | N 90% | 1.45 | 1.06 | −0.19 | 0.77 |
| 100 | 12.48 | N 86% | 1.55 | 1.08 | 0.45 | 1.03 |
| 101 | 12.71 | N 82% | 0.82 | 0.69 | 0.25 | 0.58 |
| 102 | 13.16 | N 84% | 1.39 | 0.93 | 0.52 | 0.94 |
| 103 | 13.30 | N 91% | 1.38 | 0.97 | 0.38 | 0.91 |
| 104 | 13.40 | N 91% | 1.14 | 1.10 | 0.36 | 0.87 |
| 105 | 13.47 | N 84% | 1.49 | 0.99 | 0.42 | 0.96 |
| 106 | 13.75 | N 89% | 1.28 | 0.99 | 0.40 | 0.89 |
| 107 | 13.84 | N 88% | 1.32 | 1.04 | 0.31 | 0.89 |
| 108 | 13.97 | N 87% | 1.35 | 0.94 | 0.44 | 0.91 |
| 109 | 14.02 | N 89% | 1.04 | 1.28 | 0.31 | 0.88 |
| 110 | 14.13 | N 90% | 1.18 | 1.12 | 0.25 | 0.85 |
| 111 | 14.29 | N 91% | 1.34 | 1.04 | 0.32 | 0.90 |
| 112 | 14.35 | N 92% | 1.43 | 1.26 | 0.37 | 1.02 |
| 113 | 14.40 | N 91% | 1.22 | 1.08 | 0.37 | 0.89 |
| 114 | 14.44 | N 88% | 1.39 | 0.90 | 0.32 | 0.87 |
| 115 | 14.52 | N 82% | 1.42 | 1.12 | 0.45 | 1.00 |
| 116 | 14.53 | N 88% | 1.41 | 0.84 | 0.50 | 0.92 |
| 117 | 14.70 | N 90% | 1.08 | 0.91 | 0.42 | 0.80 |
| 118 | 14.79 | N 92% | 0.99 | 1.12 | 0.43 | 0.85 |
| 119 | 14.94 | N 93% | 1.18 | 1.06 | 0.44 | 0.90 |
| 120 | 14.98 | N 84% | 1.37 | 1.02 | 0.32 | 0.90 |
| 121 | 15.28 | N 90% | 1.21 | 0.96 | 0.55 | 0.90 |
| 122 | 15.47 | N 93% | 1.14 | 0.93 | 0.45 | 0.84 |
| 123 | 15.55 | N 86% | 1.07 | 1.14 | 0.68 | 0.96 |
| 124 | 15.63 | N 95% | 1.18 | 0.98 | 0.52 | 0.89 |
| 125 | 15.77 | N 94% | 0.91 | 1.18 | 0.39 | 0.82 |
| 126 | 15.82 | N 88% | 1.08 | 0.92 | 0.41 | 0.80 |
| 127 | 16.04 | N 94% | 1.15 | 1.13 | 0.43 | 0.90 |
| 128 | 16.14 | N 94% | 1.10 | 1.16 | 0.44 | 0.90 |
| 129 | 16.28 | N 88% | 1.11 | 1.17 | 0.36 | 0.88 |
| 130 | 16.47 | N 95% | 0.95 | 1.09 | 0.41 | 0.82 |
| 131 | 16.64 | N 94% | 0.94 | 1.00 | 0.49 | 0.81 |
| 132 | 16.68 | N 92% | 0.81 | 1.07 | 0.48 | 0.79 |
| 133 | 16.83 | N 95% | 0.99 | 0.97 | 0.38 | 0.78 |
| 134 | 16.93 | N 87% | 0.80 | 0.69 | 0.34 | 0.61 |
| 135 | 17.15 | N 95% | 0.83 | 1.13 | 0.51 | 0.82 |
| 136 | 17.34 | N 95% | 0.45 | 0.70 | 0.68 | 0.61 |
| 137 | 17.55 | N 95% | 0.59 | 0.67 | 0.60 | 0.62 |
| 138 | 17.94 | N 94% | 0.73 | 0.59 | 0.64 | 0.65 |
| 139 | 18.75 | N 92% | 0.43 | 0.61 | 0.39 | 0.48 |
| 140 | 18.97 | N 93% | 0.81 | 0.80 | 0.53 | 0.71 |
| 141 | 19.18 | N 92% | 0.56 | 0.72 | 0.53 | 0.60 |
| 142 | 19.31 | N 93% | 0.48 | 0.65 | 0.47 | 0.53 |
| 143 | 20.01 | N 97% | 0.78 | 0.83 | 0.51 | 0.70 |
| 144 | 20.24 | N 97% | 0.75 | 0.90 | 0.58 | 0.74 |
| 145 | 21.51 | H 89% | −0.48 | −0.77 | −0.07 | −0.44 |
| 146 | 22.62 | H 94% | −0.44 | −0.13 | 0.09 | −0.16 |
| 147 | 23.18 | H 91% | 0.12 | 0.05 | −0.34 | −0.06 |
| 148 | 23.46 | H 92% | −0.59 | 0.06 | 0.13 | −0.13 |
| 149 | 24.52 | H 93% | −0.28 | −0.03 | 0.05 | −0.09 |
| 150 | 24.60 | H 92% | −0.48 | −0.01 | 0.25 | −0.08 |
| 151 | 24.70 | H 92% | 0.14 | −0.14 | −0.02 | −0.01 |
| 152 | 25.96 | H 90% | −0.12 | 0.17 | −0.09 | −0.01 |
| 153 | 26.18 | H 89% | 0.25 | 0.27 | −0.35 | 0.06 |
| 154 | 27.12 | H 90% | −0.55 | −0.49 | 0.00 | −0.35 |
| 155 | 29.46 | H 93% | 0.38 | −0.11 | −0.07 | 0.06 |
| 156 | 30.72 | H 94% | 0.24 | 0.03 | 0.07 | 0.11 |
| 157 | 98.81 | H 93% | −0.01 | −0.01 | −0.10 | −0.04 |
| 158 | 99.26 | H 93% | 0.06 | −0.03 | −0.02 | 0.00 |
| 159 | 99.40 | H 93% | 0.03 | 0.10 | −0.08 | 0.02 |
| 160 | 99.47 | H 94% | 0.05 | 0.04 | −0.04 | 0.02 |
| 161 | 100.34 | H 93% | 0.08 | 0.08 | −0.03 | 0.05 |
| 162 | 100.40 | H 93% | 0.07 | 0.09 | 0.02 | 0.06 |

Over the whole mesh, with the branches numbered by frequency at each wave vector:

| Branch | Range (THz) | Mean γ | Its standard deviation | Heat capacity at 300 K (k) | Mostly |
| --- | --- | --- | --- | --- | --- |
| 1 | 1.15i to 0.91 | 9.35 | 43.36 | 0.618 | Sn 96% |
| 2 | 0.26 to 1.00 | 4.10 | 5.33 | 0.999 | Sn 94% |
| 3 | 0.43 to 1.13 | 1.80 | 1.00 | 0.998 | Sn 92% |
| 4 | 0.60 to 1.23 | 1.39 | 1.18 | 0.998 | Sn 89% |
| 5 | 0.74 to 1.30 | 1.23 | 0.71 | 0.997 | Sn 89% |
| 6 | 0.80 to 1.34 | 1.22 | 0.60 | 0.997 | Sn 90% |
| 7 | 0.87 to 1.39 | 1.23 | 0.67 | 0.997 | Sn 90% |
| 8 | 0.96 to 1.45 | 1.17 | 0.45 | 0.996 | Sn 90% |
| 9 | 1.17 to 1.51 | 1.22 | 0.51 | 0.996 | Sn 91% |
| 10 | 1.24 to 1.57 | 1.30 | 0.50 | 0.996 | Sn 90% |
| 11 | 1.26 to 1.62 | 1.12 | 0.36 | 0.995 | Sn 88% |
| 12 | 1.35 to 1.69 | 1.10 | 0.36 | 0.995 | Sn 89% |
| 13 | 1.42 to 1.75 | 1.16 | 0.43 | 0.994 | Sn 89% |
| 14 | 1.48 to 1.78 | 1.14 | 0.42 | 0.994 | Sn 89% |
| 15 | 1.53 to 1.86 | 1.17 | 0.41 | 0.994 | Sn 88% |
| 16 | 1.57 to 1.93 | 1.13 | 0.40 | 0.993 | Sn 88% |
| 17 | 1.59 to 1.99 | 1.13 | 0.40 | 0.993 | Sn 88% |
| 18 | 1.67 to 2.06 | 1.11 | 0.47 | 0.993 | Sn 87% |
| 19 | 1.73 to 2.09 | 1.04 | 0.46 | 0.992 | Sn 86% |
| 20 | 1.77 to 2.12 | 1.12 | 0.42 | 0.992 | Sn 88% |
| 21 | 1.84 to 2.15 | 1.05 | 0.48 | 0.991 | Sn 89% |
| 22 | 1.93 to 2.19 | 0.96 | 0.41 | 0.991 | Sn 88% |
| 23 | 1.97 to 2.23 | 1.05 | 0.47 | 0.991 | Sn 90% |
| 24 | 2.04 to 2.28 | 1.03 | 0.40 | 0.990 | Sn 89% |
| 25 | 2.07 to 2.31 | 0.98 | 0.30 | 0.990 | Sn 89% |
| 26 | 2.11 to 2.35 | 1.04 | 0.35 | 0.990 | Sn 90% |
| 27 | 2.15 to 2.37 | 1.11 | 0.38 | 0.989 | Sn 90% |
| 28 | 2.19 to 2.41 | 1.04 | 0.33 | 0.989 | Sn 90% |
| 29 | 2.22 to 2.43 | 1.11 | 0.36 | 0.988 | Sn 91% |
| 30 | 2.26 to 2.50 | 1.04 | 0.26 | 0.988 | Sn 90% |
| 31 | 2.29 to 2.51 | 1.08 | 0.23 | 0.988 | Sn 92% |
| 32 | 2.34 to 2.56 | 1.06 | 0.27 | 0.987 | Sn 91% |
| 33 | 2.38 to 2.58 | 0.99 | 0.33 | 0.987 | Sn 91% |
| 34 | 2.42 to 2.61 | 0.96 | 0.29 | 0.986 | Sn 90% |
| 35 | 2.47 to 2.64 | 0.89 | 0.29 | 0.986 | Sn 89% |
| 36 | 2.50 to 2.67 | 0.96 | 0.32 | 0.986 | Sn 89% |
| 37 | 2.54 to 2.70 | 0.97 | 0.33 | 0.985 | Sn 90% |
| 38 | 2.58 to 2.72 | 1.04 | 0.27 | 0.985 | Sn 90% |
| 39 | 2.62 to 2.75 | 1.04 | 0.25 | 0.985 | Sn 90% |
| 40 | 2.65 to 2.80 | 0.87 | 0.25 | 0.984 | Sn 90% |
| 41 | 2.68 to 2.86 | 0.82 | 0.23 | 0.984 | Sn 90% |
| 42 | 2.70 to 2.90 | 0.85 | 0.24 | 0.983 | Sn 89% |
| 43 | 2.73 to 2.94 | 0.90 | 0.19 | 0.983 | Sn 90% |
| 44 | 2.79 to 2.97 | 0.88 | 0.23 | 0.982 | Sn 89% |
| 45 | 2.83 to 3.04 | 0.93 | 0.27 | 0.982 | Sn 89% |
| 46 | 2.87 to 3.08 | 1.02 | 0.26 | 0.981 | Sn 88% |
| 47 | 2.94 to 3.16 | 0.91 | 0.26 | 0.981 | Sn 86% |
| 48 | 2.95 to 3.23 | 0.77 | 0.33 | 0.980 | Sn 83% |
| 49 | 3.02 to 3.31 | 0.66 | 0.35 | 0.979 | Sn 79% |
| 50 | 3.06 to 3.40 | 0.55 | 0.28 | 0.978 | Sn 79% |
| 51 | 3.11 to 3.45 | 0.40 | 0.28 | 0.978 | Sn 76% |
| 52 | 3.15 to 3.49 | 0.45 | 0.39 | 0.977 | Sn 76% |
| 53 | 3.22 to 3.54 | 0.45 | 0.26 | 0.976 | Sn 74% |
| 54 | 3.38 to 3.62 | 0.42 | 0.21 | 0.975 | Sn 72% |
| 55 | 3.45 to 3.67 | 0.39 | 0.16 | 0.974 | Sn 69% |
| 56 | 3.48 to 3.75 | 0.24 | 0.21 | 0.973 | Sn 70% |
| 57 | 3.58 to 3.81 | 0.20 | 0.14 | 0.971 | Sn 68% |
| 58 | 3.65 to 3.86 | 0.23 | 0.09 | 0.970 | Sn 66% |
| 59 | 3.69 to 3.89 | 0.23 | 0.11 | 0.969 | Sn 64% |
| 60 | 3.75 to 3.94 | 0.25 | 0.10 | 0.968 | Sn 66% |
| 61 | 3.83 to 4.02 | 0.22 | 0.09 | 0.967 | Sn 62% |
| 62 | 3.88 to 4.07 | 0.19 | 0.07 | 0.967 | Sn 64% |
| 63 | 3.95 to 4.21 | 0.24 | 0.08 | 0.966 | Sn 62% |
| 64 | 4.02 to 4.38 | 0.27 | 0.11 | 0.964 | Sn 61% |
| 65 | 4.07 to 4.44 | 0.34 | 0.12 | 0.963 | Sn 59% |
| 66 | 4.13 to 4.53 | 0.36 | 0.11 | 0.962 | Sn 56% |
| 67 | 4.19 to 4.56 | 0.33 | 0.15 | 0.960 | Sn 52% |
| 68 | 4.25 to 4.65 | 0.32 | 0.13 | 0.958 | Sn 54% |
| 69 | 4.46 to 4.84 | 0.36 | 0.13 | 0.956 | Sn 59% |
| 70 | 4.51 to 4.92 | 0.37 | 0.09 | 0.954 | Sn 59% |
| 71 | 4.62 to 4.98 | 0.25 | 0.11 | 0.952 | Mn 45% |
| 72 | 4.75 to 5.04 | 0.31 | 0.07 | 0.950 | Mn 45% |
| 73 | 4.82 to 5.08 | 0.38 | 0.15 | 0.948 | Sn 56% |
| 74 | 5.04 to 5.13 | 0.30 | 0.15 | 0.946 | Sn 53% |
| 75 | 5.10 to 5.27 | 0.35 | 0.14 | 0.945 | Sn 66% |
| 76 | 5.17 to 5.35 | 0.46 | 0.07 | 0.943 | Sn 80% |
| 77 | 5.28 to 5.39 | 0.49 | 0.08 | 0.941 | Sn 76% |
| 78 | 5.31 to 5.53 | 0.53 | 0.15 | 0.940 | Sn 69% |
| 79 | 5.42 to 5.66 | 0.57 | 0.18 | 0.937 | Sn 69% |
| 80 | 5.57 to 6.00 | 0.43 | 0.10 | 0.933 | Sn 64% |
| 81 | 5.82 to 6.24 | 0.49 | 0.04 | 0.925 | Sn 74% |
| 82 | 6.07 to 6.40 | 0.51 | 0.06 | 0.920 | Sn 73% |
| 83 | 6.24 to 6.55 | 0.54 | 0.04 | 0.917 | Sn 62% |
| 84 | 6.33 to 6.67 | 0.58 | 0.02 | 0.915 | Sn 68% |
| 85 | 6.46 to 6.83 | 0.54 | 0.04 | 0.911 | Sn 61% |
| 86 | 6.63 to 6.92 | 0.53 | 0.07 | 0.908 | Sn 57% |
| 87 | 6.69 to 7.11 | 0.45 | 0.07 | 0.905 | Sn 52% |
| 88 | 6.90 to 7.20 | 0.30 | 0.07 | 0.900 | Mn 54% |
| 89 | 7.08 to 7.45 | 0.41 | 0.07 | 0.895 | Mn 52% |
| 90 | 7.25 to 7.57 | 0.39 | 0.03 | 0.891 | Mn 57% |
| 91 | 8.98 to 9.25 | 0.76 | 0.02 | 0.840 | N 76% |
| 92 | 9.69 to 10.24 | 0.73 | 0.06 | 0.813 | N 78% |
| 93 | 10.32 to 10.58 | 0.81 | 0.02 | 0.795 | N 75% |
| 94 | 10.82 to 11.06 | 0.79 | 0.10 | 0.780 | N 77% |
| 95 | 11.12 to 11.60 | 0.82 | 0.07 | 0.765 | N 75% |
| 96 | 11.36 to 11.79 | 0.89 | 0.12 | 0.756 | N 81% |
| 97 | 11.81 to 11.90 | 0.50 | 0.10 | 0.747 | N 89% |
| 98 | 12.06 to 12.31 | 0.56 | 0.05 | 0.736 | N 84% |
| 99 | 12.39 to 12.45 | 0.70 | 0.04 | 0.727 | N 91% |
| 100 | 12.48 to 12.55 | 0.79 | 0.12 | 0.724 | N 89% |
| 101 | 12.57 to 12.86 | 0.82 | 0.15 | 0.716 | N 84% |
| 102 | 13.09 to 13.32 | 0.94 | 0.04 | 0.699 | N 86% |
| 103 | 13.30 to 13.42 | 0.95 | 0.02 | 0.693 | N 91% |
| 104 | 13.40 to 13.55 | 0.93 | 0.03 | 0.688 | N 91% |
| 105 | 13.46 to 13.79 | 0.93 | 0.06 | 0.683 | N 86% |
| 106 | 13.75 to 13.91 | 0.90 | 0.02 | 0.676 | N 89% |
| 107 | 13.84 to 13.98 | 0.90 | 0.03 | 0.672 | N 89% |
| 108 | 13.94 to 14.05 | 0.91 | 0.03 | 0.670 | N 89% |
| 109 | 14.00 to 14.08 | 0.90 | 0.02 | 0.668 | N 89% |
| 110 | 14.10 to 14.20 | 0.85 | 0.01 | 0.664 | N 90% |
| 111 | 14.23 to 14.32 | 0.89 | 0.03 | 0.659 | N 91% |
| 112 | 14.31 to 14.43 | 0.90 | 0.03 | 0.655 | N 90% |
| 113 | 14.38 to 14.51 | 0.89 | 0.04 | 0.653 | N 88% |
| 114 | 14.42 to 14.59 | 0.92 | 0.04 | 0.651 | N 90% |
| 115 | 14.49 to 14.65 | 0.91 | 0.04 | 0.648 | N 88% |
| 116 | 14.55 to 14.79 | 0.89 | 0.06 | 0.644 | N 88% |
| 117 | 14.68 to 14.91 | 0.87 | 0.06 | 0.640 | N 88% |
| 118 | 14.79 to 15.00 | 0.85 | 0.03 | 0.636 | N 91% |
| 119 | 14.95 to 15.17 | 0.92 | 0.03 | 0.630 | N 90% |
| 120 | 14.98 to 15.32 | 0.91 | 0.05 | 0.628 | N 87% |
| 121 | 15.27 to 15.35 | 0.91 | 0.01 | 0.620 | N 93% |
| 122 | 15.37 to 15.49 | 0.89 | 0.03 | 0.616 | N 90% |
| 123 | 15.47 to 15.58 | 0.92 | 0.03 | 0.613 | N 89% |
| 124 | 15.51 to 15.68 | 0.90 | 0.03 | 0.609 | N 93% |
| 125 | 15.69 to 15.94 | 0.90 | 0.05 | 0.602 | N 91% |
| 126 | 15.81 to 16.01 | 0.88 | 0.05 | 0.598 | N 90% |
| 127 | 15.95 to 16.24 | 0.86 | 0.03 | 0.591 | N 92% |
| 128 | 16.09 to 16.30 | 0.86 | 0.02 | 0.588 | N 91% |
| 129 | 16.24 to 16.37 | 0.85 | 0.02 | 0.584 | N 91% |
| 130 | 16.42 to 16.50 | 0.82 | 0.03 | 0.578 | N 95% |
| 131 | 16.58 to 16.71 | 0.80 | 0.01 | 0.572 | N 93% |
| 132 | 16.67 to 16.81 | 0.80 | 0.02 | 0.568 | N 94% |
| 133 | 16.80 to 16.88 | 0.67 | 0.11 | 0.565 | N 90% |
| 134 | 16.88 to 17.05 | 0.69 | 0.08 | 0.561 | N 90% |
| 135 | 17.12 to 17.21 | 0.84 | 0.01 | 0.553 | N 95% |
| 136 | 17.30 to 17.35 | 0.62 | 0.01 | 0.547 | N 95% |
| 137 | 17.55 to 17.62 | 0.60 | 0.02 | 0.538 | N 95% |
| 138 | 17.79 to 17.94 | 0.68 | 0.02 | 0.528 | N 95% |
| 139 | 18.75 to 18.87 | 0.53 | 0.04 | 0.494 | N 92% |
| 140 | 18.92 to 19.04 | 0.61 | 0.05 | 0.488 | N 92% |
| 141 | 19.14 to 19.26 | 0.58 | 0.01 | 0.481 | N 92% |
| 142 | 19.33 to 19.74 | 0.59 | 0.02 | 0.468 | N 94% |
| 143 | 19.81 to 20.01 | 0.69 | 0.01 | 0.456 | N 96% |
| 144 | 20.19 to 20.24 | 0.76 | 0.01 | 0.446 | N 97% |
| 145 | 21.51 to 21.58 | −0.44 | 0.01 | 0.403 | H 89% |
| 146 | 22.61 to 22.77 | −0.16 | 0.01 | 0.369 | H 94% |
| 147 | 23.03 to 23.22 | −0.07 | 0.02 | 0.356 | H 92% |
| 148 | 23.47 to 23.83 | −0.11 | 0.02 | 0.341 | H 91% |
| 149 | 24.37 to 24.52 | −0.05 | 0.02 | 0.319 | H 93% |
| 150 | 24.57 to 24.66 | −0.07 | 0.01 | 0.314 | H 92% |
| 151 | 24.71 to 25.04 | −0.04 | 0.03 | 0.308 | H 92% |
| 152 | 25.59 to 25.95 | 0.02 | 0.02 | 0.284 | H 90% |
| 153 | 26.18 to 26.23 | 0.05 | 0.01 | 0.274 | H 89% |
| 154 | 27.07 to 27.12 | −0.36 | 0.01 | 0.253 | H 90% |
| 155 | 29.45 to 29.50 | 0.05 | 0.01 | 0.203 | H 93% |
| 156 | 30.63 to 30.72 | 0.13 | 0.01 | 0.181 | H 94% |
| 157 | 98.80 to 98.81 | −0.04 | 0.00 | 0.000 | H 93% |
| 158 | 99.25 to 99.26 | 0.00 | 0.00 | 0.000 | H 93% |
| 159 | 99.40 to 99.40 | 0.02 | 0.00 | 0.000 | H 93% |
| 160 | 99.46 to 99.47 | 0.02 | 0.00 | 0.000 | H 94% |
| 161 | 100.33 to 100.34 | 0.05 | 0.00 | 0.000 | H 93% |
| 162 | 100.40 to 100.40 | 0.06 | 0.00 | 0.000 | H 93% |

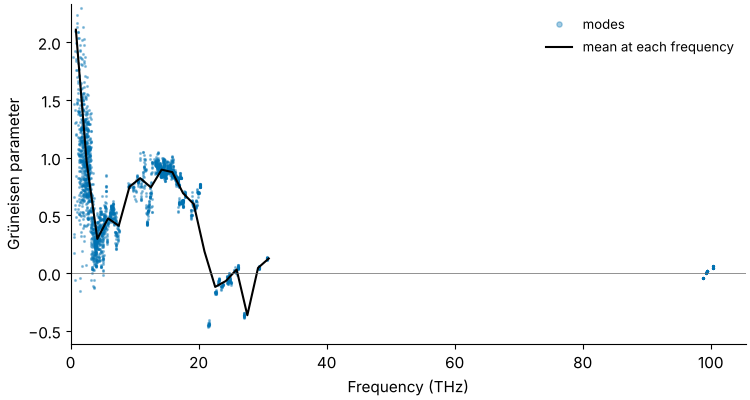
The volume Grüneisen parameters of 2,500 modes of F3-3 picked at random from the mesh, of which 18 lie outside the plot. A positive one softens as the crystal swells. Modes with a negative one hold 2.8% of the heat capacity at 300 K.

#### Expansion to first order

Warming at a fixed cell builds up a thermal pressure, positive in compression, whose slope with temperature is Σ c·γᵢ/V over the modes, where c is a mode's heat capacity. Letting the cell yield turns that into α = S·Σ c·γ/V. At 300 K, Cv = 2.3110 k per atom and V = 17.645 Å³ per atom, so Cv/V = 1.8083 MPa/K.

| Direction | γ, weighted by heat capacity | Thermal pressure's slope (MPa/K) | α (10⁻⁶/K) |
| --- | --- | --- | --- |
| xx | 0.786 | 1.422 | 2.98 |
| yy | 1.174 | 2.123 | 15.07 |
| zz | 0.562 | 1.016 | 10.67 |
| yz | −0.122 | −0.221 | −35.16 |
| xz | 0.077 | 0.139 | 14.53 |
| xy | 0.241 | 0.435 | 12.86 |

The first three add up to a volume coefficient of 28.7×10⁻⁶/K, and the shears are engineering strains. The tensor's principal values are −11.4, 9.5, 30.6×10⁻⁶/K. Zero-point motion alone swells the static cell by 0.51% in volume. The heat capacity at constant pressure adds T·V·α·C·α, which is 0.0239 k per atom at 300 K.

| T (K) | γ = αBV/Cv | α along a (10⁻⁶/K) | along b | along c | α volume | Volume over the static one (%) | Cp (J/(K mol of atoms)) |
| --- | --- | --- | --- | --- | --- | --- | --- |
| 30 | 1.295 | −0.51 | 5.51 | 5.48 | 9.26 | 0.520 | 3.620 |
| 40 | 1.131 | −0.34 | 6.66 | 7.15 | 12.01 | 0.531 | 5.382 |
| 50 | 1.041 | −0.22 | 7.45 | 8.46 | 14.12 | 0.544 | 6.870 |
| 75 | 0.932 | 0.00 | 8.56 | 10.64 | 17.55 | 0.584 | 9.556 |
| 100 | 0.880 | 0.30 | 9.20 | 11.93 | 19.76 | 0.631 | 11.393 |
| 125 | 0.849 | 0.70 | 9.71 | 12.78 | 21.53 | 0.683 | 12.883 |
| 150 | 0.827 | 1.15 | 10.17 | 13.40 | 23.07 | 0.738 | 14.196 |
| 200 | 0.795 | 1.98 | 10.96 | 14.23 | 25.60 | 0.860 | 16.410 |
| 250 | 0.772 | 2.62 | 11.55 | 14.76 | 27.43 | 0.993 | 18.120 |
| 300 | 0.756 | 3.08 | 11.98 | 15.11 | 28.72 | 1.134 | 19.414 |
| 350 | 0.744 | 3.40 | 12.29 | 15.34 | 29.63 | 1.280 | 20.391 |
| 400 | 0.735 | 3.64 | 12.52 | 15.50 | 30.29 | 1.430 | 21.139 |
| 450 | 0.728 | 3.81 | 12.69 | 15.62 | 30.78 | 1.582 | 21.721 |
| 500 | 0.722 | 3.94 | 12.81 | 15.70 | 31.15 | 1.737 | 22.183 |
| 600 | 0.714 | 4.11 | 12.99 | 15.81 | 31.65 | 2.052 | 22.870 |
| 700 | 0.709 | 4.22 | 13.10 | 15.88 | 31.97 | 2.370 | 23.363 |
| 800 | 0.704 | 4.30 | 13.17 | 15.93 | 32.18 | 2.690 | 23.744 |
| 900 | 0.700 | 4.35 | 13.23 | 15.96 | 32.32 | 3.013 | 24.057 |
| 1000 | 0.697 | 4.39 | 13.27 | 15.98 | 32.43 | 3.337 | 24.326 |

Under 30 K the mesh is too coarse for the few modes that count.

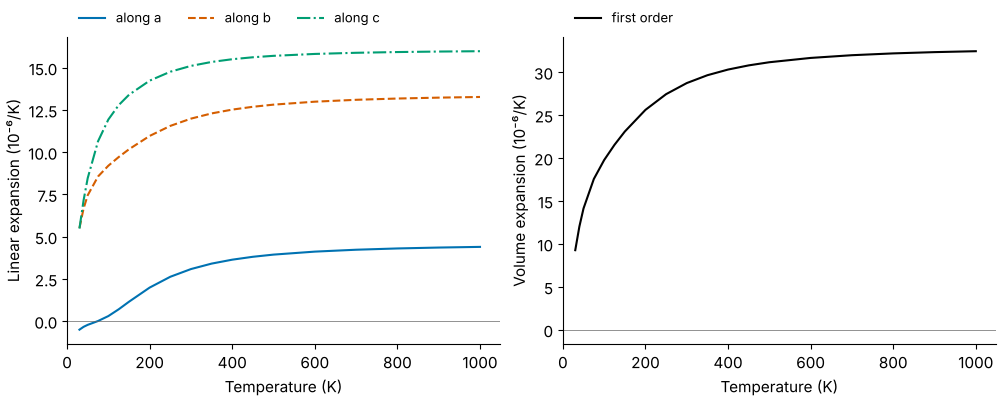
The coefficients of thermal expansion of F3-3, along the conventional cell's axes to first order (left) and of its volume (right).

#### The quasi-harmonic approximation over volume

At each of these volumes the cell's shape and the atoms were relaxed in the static potential, and the phonons were calculated again. Energies are in meV per atom, the static one being measured from the static minimum.

| Change (%) | Volume (Å³/atom) | Static energy | Static pressure (GPa) | Lowest mode (THz) | Mean (THz) | Phonons' free energy at 0 K | 300 K | 600 K | 900 K | In the fit |
| --- | --- | --- | --- | --- | --- | --- | --- | --- | --- | --- |
| −3.5 | 17.027 | 3.57 | 1.923 | 0.77i | 12.585 | 78.08 | 33.03 | −75.67 | −220.25 | no |
| −2.0 | 17.292 | 1.12 | 1.046 | 1.00i | 12.515 | 77.64 | 32.13 | −77.26 | −222.56 | no |
| −1.0 | 17.468 | 0.27 | 0.501 | 1.08i | 12.469 | 77.36 | 31.56 | −78.24 | −223.98 | no |
| 0.0 | 17.645 | 0.00 | 0.000 | 1.15i | 12.425 | 77.09 | 31.08 | −79.05 | −225.12 | no |
| 1.0 | 17.821 | 0.25 | −0.449 | 1.21i | 12.383 | 76.83 | 30.58 | −79.92 | −226.37 | no |
| 2.0 | 17.998 | 0.97 | −0.844 | 1.25i | 12.347 | 76.61 | 30.13 | −80.70 | −227.50 | no |
| 3.5 | 18.262 | 2.80 | −1.354 | 1.29i | 12.296 | 76.29 | 29.47 | −81.87 | −229.19 | no |
| 5.0 | 18.527 | 5.30 | −1.704 | 1.33i | 12.259 | 76.06 | 28.98 | −82.73 | −230.42 | no |
| 7.0 | 18.880 | 9.41 | −1.993 | 1.36i | 12.224 | 75.85 | 28.52 | −83.54 | −231.59 | no |
| 9.5 | 19.321 | 14.71 | −1.849 | 1.35i | 12.228 | 75.87 | 28.52 | −83.53 | −231.57 | no |

Modes that are imaginary or under 0.1 THz are left out of the sums, and take their entropy with them. So the fit uses the longest run of volumes round the static one in which a real lowest mode keeps a third of its frequency, the share that is left out changes by under 0.05%, the cell relaxed, and the results lie on smooth curves.

Fewer than five volumes remain, or the least free energy lies outside them even at 0 K, so this route gives no value.

#### Error bars

The first-order calculation was repeated with a supercell of 1026 atoms, a mesh of 8×6×2 and strains of ±1.0%. Its lowest mode is 1.12i THz. At 300 K the two runs give the following.

| Run | α along a (10⁻⁶/K) | along b | along c | α volume | γ = αBV/Cv | Static B (GPa) | Cp (J/(K mol of atoms)) | Entropy (J/(K mol of atoms)) |
| --- | --- | --- | --- | --- | --- | --- | --- | --- |
| Main | 3.08 | 11.98 | 15.11 | 28.72 | 0.76 | 47.60 | 19.41 | 27.48 |
| Repeated | 3.39 | 11.04 | 15.61 | 27.91 | 0.73 | 47.61 | 19.38 | 27.48 |

| Value | Source | Arithmetic | Change |
| --- | --- | --- | --- |
| Volume expansion, first order (10⁻⁶/K) | supercell, mesh and strain | 27.91 − 28.72 | −0.81 |
| Grüneisen parameter, αBV/Cv | supercell, mesh and strain | 0.73 − 0.76 | −0.03 |
| Cp (J/(K mol of atoms)) | supercell, mesh and strain | 19.38 − 19.41 | −0.03 |
| Cp (J/(K mol of atoms)) | the expansion's bar | 2 × 0.81/51.51 × 0.20, which is Cp − Cv; 51.51 is the sum of the principal expansions without their signs | 0.01 |
| Vibrational entropy (J/(K mol of atoms)) | supercell, mesh and strain | 27.48 − 27.48 | 0.00 |
| Static bulk modulus (GPa) | supercell, mesh and strain | 47.61 − 47.60 | 0.01 |

A value's bar is the root of the sum of the squares of its changes, and at least one in the last place that is printed.

### The polymorph's values

| At 300 K | Value | Error bar | The bar covers |
| --- | --- | --- | --- |
| Volume expansion, first order (10⁻⁶/K) | 28.7 | ±0.8 | supercell, mesh and strain |
| Grüneisen parameter, αBV/Cv | 0.76 | ±0.03 | supercell, mesh and strain |
| Cp (J/(K mol of atoms)) | 19.41 | ±0.03 | supercell, mesh and strain; the expansion's bar |
| Vibrational entropy (J/(K mol of atoms)) | 27.48 | ±0.01 | supercell, mesh and strain |
| Static bulk modulus (GPa) | 47.6 | ±0.1 | supercell, mesh and strain |
| Cp (J/(g K)) | 0.305 | ±0.001 | supercell, mesh and strain; the expansion's bar |
| Debye temperature of the hot limit, from the mean square frequency (K) | 1386 | not calculated | nothing |

The linear expansion of F3-3 at 300 K, to first order and in 10⁻⁶/K, is:

| Run | Along a | Along b | Along c | Least principal value | Middle | Greatest |
| --- | --- | --- | --- | --- | --- | --- |
| Main | 3.1 | 12.0 | 15.1 | −11.4 | 9.5 | 30.6 |
| Repeated with other settings | 3.4 | 11.0 | 15.6 | −6.7 | 7.0 | 27.6 |

As a test, six supercells were drawn from the harmonic phonons' own distribution of displacements, with zero-point motion. This is the rms force that the harmonic constants miss in them, as a share of the whole, at the first of 100, 300 and 600 K where it passes 40%. The test's supercell is smaller than the phonons', and has harmonic constants of its own. A large share need not shift an element's mean frequency much.

| T (K) | All atoms of F3-3 | H | N | Mn | Sn |
| --- | --- | --- | --- | --- | --- |
| 100 | 39% | 44% | 39% | 21% | 20% |
| 600 | 45% | 53% | 46% | 32% | 36% |

No bar covers anharmonicity beyond the quasi-harmonic level or the functional's error. For F3-3 the route over volume gave too little to compare with, so the expansion's bar lacks the two theories' difference, which may be its largest part. With the force constants interpolated between the supercell's own wave vectors, F3-3 has imaginary modes down to 1.20i THz, which are left out of any sum that meets them. At q = (−1/3, −1/6, 1/3) in the conventional cell's reciprocal axes, interpolation gives 1.20i THz, and a supercell that holds that wave vector gives 1.20i THz. So the structure may distort when cold, and values that hang on the lowest modes are unsure. The potential has no spins, so magnetic order, its heat capacity and its coupling to the lattice are left out. In F3-3 45% of the rms force at 600 K isn't harmonic, so its values at that temperature and above are rough. For H in F3-3 44% of the rms force isn't harmonic at 100 K, so that element's motion is rough from there. No separate long-range electric term is added to the phonons, so the splitting of longitudinal from transverse optical modes is missing at Γ and rough near it. Values above room temperature assume that the phase survives. The electrons' heat capacity is left out.

## Inelastic neutron scattering of polymorph F3-3

The phonons here are calculated in the learned interatomic potential that was used for the structure search.

A neutron that creates a phonon loses that phonon's energy, so the scattering at each momentum transfer Q maps the spectrum. For one mode of angular frequency ω and eigenvector e, the strength is |Σ b·exp(−Q·U·Q/2)·(Q·e)/√m|²·(n + 1)·ħ/(2ω). Σ runs over the primitive cell's N atoms, b is the natural element's coherent scattering length in pymatgen's table, U the atom's mean square displacement, m its mass and n the mode's occupation. The dynamical matrix is taken at Q with the atoms' positions in its phases, so e already holds the phase factor through which the atoms interfere. S(Q, E) is the sum of the strengths in an energy bin, averaged over the directions of Q, and divided by N and by the bin's width. Modes under 0.1 THz are left out.

### Polymorph F3-3

The phonons are the learned potential's, from a supercell of 2268 atoms. In each of 40 shells of Q, 0.25 1/Å thick, 100 vectors were drawn at random. The table gives S(Q, E) in thousandths of fm² per meV and atom, averaged over ranges of Q in 1/Å. Empty rows are skipped. Below the optical modes the scattering comes from few of the vectors, and is the least sure. Warming fills the low modes, but its thermal factor also weakens every one-phonon line, so the warm spectrum can lie under the cold one at high energies.

| Energy (meV) | 20 K, Q 0 to 2 | 20 K, Q 2 to 4 | 20 K, Q 4 to 6 | 20 K, Q 6 to 8 | 20 K, Q 8 to 10 | 300 K, Q 2 to 10 |
| --- | --- | --- | --- | --- | --- | --- |
| 0.0 to 2.6 | 1.4 | 13.1 | 24.9 | 88.5 | 126.2 | 366.5 |
| 2.6 to 5.2 | 2.6 | 35.6 | 80.1 | 146.9 | 234.6 | 399.2 |
| 5.2 to 7.8 | 4.5 | 46.8 | 106.3 | 198.4 | 304.5 | 401.9 |
| 7.8 to 10.3 | 4.7 | 46.2 | 106.3 | 203.6 | 303.2 | 321.2 |
| 10.3 to 12.9 | 3.8 | 40.1 | 89.3 | 175.7 | 262.0 | 238.3 |
| 12.9 to 15.5 | 2.1 | 22.6 | 55.0 | 100.1 | 147.8 | 130.4 |
| 15.5 to 18.1 | 2.2 | 19.5 | 48.7 | 85.6 | 135.1 | 104.3 |
| 18.1 to 20.7 | 1.7 | 14.4 | 36.6 | 53.2 | 89.3 | 61.1 |
| 20.7 to 23.3 | 1.4 | 12.0 | 29.8 | 46.8 | 77.5 | 46.2 |
| 23.3 to 25.9 | 0.5 | 3.1 | 7.9 | 12.8 | 21.6 | 12.5 |
| 25.9 to 28.4 | 0.6 | 3.7 | 10.6 | 18.8 | 29.0 | 16.9 |
| 28.4 to 31.0 | 0.4 | 2.5 | 7.3 | 12.8 | 18.5 | 10.6 |
| 31.0 to 33.6 | 0.0 | 0.2 | 0.6 | 1.0 | 1.4 | 0.8 |
| 36.2 to 38.8 | 0.7 | 8.6 | 18.2 | 23.7 | 42.3 | 19.0 |
| 38.8 to 41.4 | 0.4 | 4.4 | 10.4 | 13.5 | 22.7 | 9.6 |
| 41.4 to 44.0 | 0.7 | 11.3 | 23.4 | 29.5 | 50.0 | 22.0 |
| 44.0 to 46.5 | 0.6 | 9.0 | 19.9 | 25.1 | 40.9 | 18.3 |
| 46.5 to 49.1 | 1.1 | 13.1 | 32.6 | 51.6 | 82.6 | 34.6 |
| 49.1 to 51.7 | 1.7 | 16.1 | 41.9 | 68.8 | 106.5 | 47.3 |
| 51.7 to 54.3 | 0.7 | 7.6 | 22.3 | 33.8 | 47.5 | 21.0 |
| 54.3 to 56.9 | 1.5 | 16.6 | 44.4 | 76.3 | 113.9 | 50.7 |
| 56.9 to 59.5 | 3.2 | 28.1 | 75.9 | 137.2 | 199.5 | 88.0 |
| 59.5 to 62.1 | 3.2 | 28.0 | 75.0 | 132.6 | 193.6 | 84.4 |
| 62.1 to 64.6 | 2.9 | 21.6 | 59.6 | 101.2 | 148.3 | 64.8 |
| 64.6 to 67.2 | 2.4 | 16.5 | 45.9 | 76.8 | 109.6 | 48.6 |
| 67.2 to 69.8 | 3.3 | 18.4 | 52.2 | 90.6 | 135.3 | 58.4 |
| 69.8 to 72.4 | 1.8 | 10.8 | 29.7 | 53.1 | 78.4 | 33.8 |
| 72.4 to 75.0 | 1.3 | 7.5 | 19.0 | 34.0 | 54.0 | 22.6 |
| 75.0 to 77.6 | 0.0 | 0.1 | 0.3 | 0.6 | 0.9 | 0.4 |
| 77.6 to 80.2 | 1.4 | 9.6 | 26.9 | 45.4 | 70.7 | 29.6 |
| 80.2 to 82.7 | 1.3 | 6.5 | 16.8 | 29.8 | 43.1 | 18.8 |
| 82.7 to 85.3 | 0.7 | 3.1 | 8.6 | 14.7 | 21.8 | 9.4 |
| 87.9 to 90.5 | 1.3 | 6.5 | 10.5 | 13.1 | 12.5 | 5.9 |
| 93.1 to 95.7 | 1.0 | 10.3 | 16.5 | 20.7 | 20.0 | 10.7 |
| 95.7 to 98.3 | 1.0 | 6.2 | 11.3 | 13.5 | 12.4 | 6.9 |
| 98.3 to 100.8 | 0.3 | 2.1 | 4.0 | 5.6 | 5.5 | 2.7 |
| 100.8 to 103.4 | 2.6 | 14.8 | 26.6 | 31.6 | 30.8 | 16.2 |
| 103.4 to 106.0 | 0.5 | 1.7 | 3.9 | 4.9 | 5.3 | 2.4 |
| 106.0 to 108.6 | 2.8 | 9.0 | 15.3 | 20.7 | 19.4 | 10.0 |
| 111.2 to 113.8 | 1.1 | 4.7 | 8.6 | 11.4 | 10.4 | 5.2 |
| 121.5 to 124.1 | 1.2 | 4.5 | 8.7 | 11.4 | 11.0 | 5.9 |
| 124.1 to 126.7 | 0.0 | 0.3 | 0.5 | 0.8 | 0.8 | 0.4 |
| 126.7 to 129.3 | 0.9 | 4.3 | 7.9 | 9.7 | 10.2 | 5.2 |
| 408.6 to 411.2 | 0.6 | 3.2 | 7.4 | 14.5 | 12.6 | 5.7 |
| 411.2 to 413.7 | 0.3 | 1.0 | 2.5 | 4.8 | 4.6 | 1.9 |
| 413.7 to 416.3 | 0.4 | 2.0 | 4.8 | 9.2 | 8.5 | 3.4 |

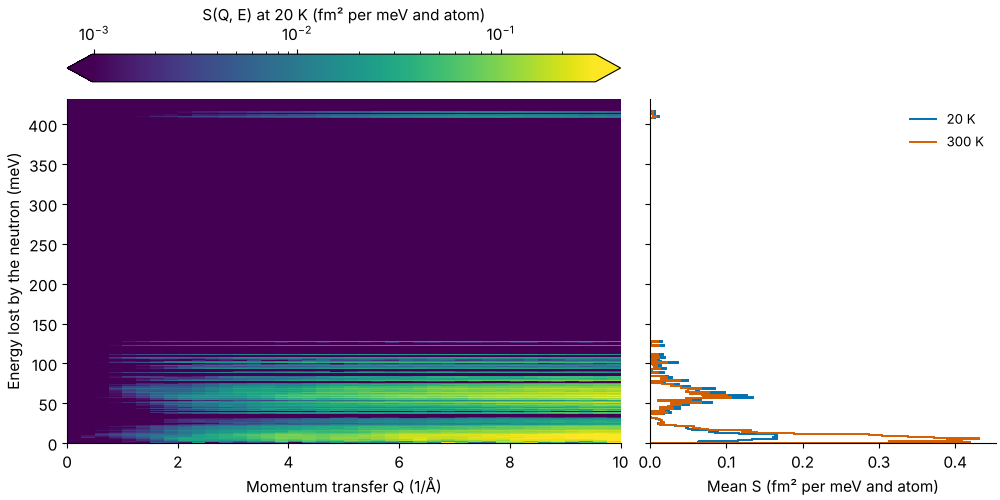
The coherent one-phonon scattering by a powder of F3-3 at 20 K (left, on a logarithmic scale), and its mean over Q from 2 to 10 1/Å at two temperatures (right). The speckle comes from sampling 100 vectors in each shell of Q.

These are the peaks of the mean spectrum at 20 K. A peak is a bin, 1.29 meV wide, that stands over three combined standard errors above the dip between it and any higher one. The search starts after the first bin that lies wholly above 0.1 THz, and at most the ten highest are listed.

| Energy (meV) | THz | S (fm² per meV and atom) | Standard error of S over ten batches of directions |
| --- | --- | --- | --- |
| 11.0 | 2.66 | 0.1670 | ±0.0021 |
| 16.2 | 3.91 | 0.0896 | ±0.0005 |
| 21.3 | 5.16 | 0.0505 | ±0.0006 |
| 48.5 | 11.72 | 0.0510 | ±0.0011 |
| 51.1 | 12.35 | 0.0815 | ±0.0012 |
| 55.0 | 13.29 | 0.0663 | ±0.0014 |
| 57.5 | 13.91 | 0.1346 | ±0.0017 |
| 60.1 | 14.54 | 0.1272 | ±0.0008 |
| 64.0 | 15.48 | 0.0984 | ±0.0013 |
| 69.2 | 16.73 | 0.0848 | ±0.0014 |

### Limits

As a test, six supercells were drawn from the harmonic phonons' own distribution of displacements, with zero-point motion. This is the rms force that the harmonic constants miss in them, as a share of the whole, at the first of 100, 300 and 600 K where it passes 40%. The test's supercell is smaller than the phonons', and has harmonic constants of its own. A large share need not shift an element's mean frequency much.

| T (K) | All atoms of F3-3 | H | N | Mn | Sn |
| --- | --- | --- | --- | --- | --- |
| 100 | 39% | 44% | 39% | 21% | 20% |
| 600 | 45% | 53% | 46% | 32% | 36% |

The bars cover the sampling alone. Incoherent scattering, absorption, scattering by several phonons and the modes' widths are left out, as is which Q and E an instrument can reach. With the force constants interpolated between the supercell's own wave vectors, F3-3 has imaginary modes down to 1.20i THz, which are left out of any sum that meets them. At q = (−1/3, −1/6, 1/3) in the conventional cell's reciprocal axes, interpolation gives 1.20i THz, and a supercell that holds that wave vector gives 1.20i THz. So the structure may distort when cold, and values that hang on the lowest modes are unsure. In F3-3 45% of the rms force at 600 K isn't harmonic, so its values at that temperature and above are rough. For H in F3-3 44% of the rms force isn't harmonic at 100 K, so that element's motion is rough from there. No separate long-range electric term is added to the phonons, so the splitting of longitudinal from transverse optical modes is missing at Γ and rough near it. The potential has no spins, and magnetic scattering is left out. Ordinary hydrogen scatters mostly incoherently, so a measured spectrum would follow its own motion instead.

## Powder patterns and thermal motion of polymorph F3-3

DFT here is VASP in r²SCAN+rVV10.

The phonons here are calculated in the learned interatomic potential that was used for the structure search.

A powder pattern is how a laboratory would recognise the phase. The lines' places follow from the cell by Bragg's law, λ = 2d sin θ, and their strengths from the structure factor F = Σ f·exp(−2π² g·U·g)·exp(2πi g·r), summed over the atoms. Here g is the reciprocal vector of length 1/d, r an atom's place, U its tensor of mean square displacements, and f its scattering strength. For X-rays f starts at the atomic number and falls with sin θ/λ, and for neutrons it's a fixed length, which doesn't grow with the atomic number. Both come from standard tables for neutral, natural atoms. The wavelength is set to λ = 1.5406 Å (copper Kα₁) throughout.

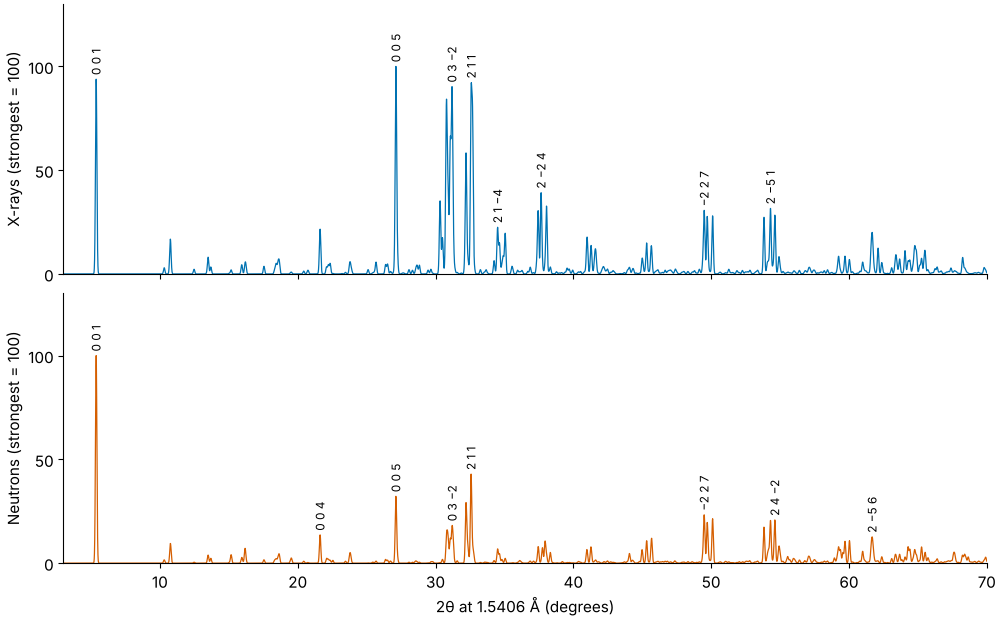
The calculated powder pattern of F3-3, for X-rays (top) and neutrons (bottom). Lines are given a full width of 0.12°, and some strong peaks are labelled, in the conventional cell of F3-3, by the reflection that adds the most at their top.

### Polymorph F3-3

DFT's static cell, in P1, has a = 6.794, b = 8.850 and c = 16.722 Å, with α = 98.3°, β = 96.6° and γ = 101.6°. The thermal strain comes from the learned potential's phonons in twelve strained cells. To first order it is the elastic compliance times Σ E·γ/V, where E is a mode's energy with its zero-point part, γ its Grüneisen tensor and V the volume. At 300 K that gives 0.20%, 0.46% and 0.50% along a, b and c. The cell then has a = 6.807, b = 8.891 and c = 16.808 Å, with α = 98.9°, β = 96.4° and γ = 101.4°, which is 1.1% larger in volume. The fractional coordinates are left as DFT's.

#### Thermal motion

An atom of mass m has U = Σ E·e·e*/(m·ω²), averaged over the mesh's wave vectors and summed over the branches, where E is a mode's energy with its zero-point part and e the atom's part of its eigenvector. These come from the learned potential's harmonic phonons, on a mesh of 10×8×4. A finite mesh misses a little of the longest waves' motion. At 300 K the distinct sites have the following, in Å², with B = 8π²U for the mean.

| Element and Wyckoff letter | x | y | z | Least U | Middle | Greatest | Mean U | B |
| --- | --- | --- | --- | --- | --- | --- | --- | --- |
| H a | 0.5288 | 0.9515 | 0.1431 | 0.0181 | 0.0281 | 0.0385 | 0.0282 | 2.23 |
| H a | 0.8354 | 0.2405 | 0.0074 | 0.0182 | 0.0339 | 0.0400 | 0.0307 | 2.43 |
| H a | 0.2152 | 0.4743 | 0.0196 | 0.0208 | 0.0346 | 0.0359 | 0.0304 | 2.40 |
| H a | 0.0709 | 0.8986 | 0.1397 | 0.0208 | 0.0343 | 0.0475 | 0.0342 | 2.70 |
| H a | 0.3330 | 0.2319 | 0.0067 | 0.0170 | 0.0290 | 0.0348 | 0.0269 | 2.13 |
| H a | 0.5770 | 0.4798 | 0.0156 | 0.0201 | 0.0347 | 0.0374 | 0.0307 | 2.43 |
| N a | 0.5105 | 0.8762 | 0.0883 | 0.0095 | 0.0109 | 0.0155 | 0.0120 | 0.95 |
| N a | 0.5069 | 0.3518 | 0.6354 | 0.0071 | 0.0075 | 0.0097 | 0.0081 | 0.64 |
| N a | 0.6551 | 0.1844 | 0.4608 | 0.0085 | 0.0087 | 0.0111 | 0.0095 | 0.75 |
| N a | 0.8343 | 0.6873 | 0.6385 | 0.0069 | 0.0073 | 0.0088 | 0.0077 | 0.61 |
| N a | 0.8391 | 0.2009 | 0.0622 | 0.0096 | 0.0110 | 0.0143 | 0.0116 | 0.92 |
| N a | 0.4930 | 0.5213 | 0.4686 | 0.0077 | 0.0085 | 0.0098 | 0.0087 | 0.68 |
| N a | 0.1704 | 0.0218 | 0.6305 | 0.0068 | 0.0076 | 0.0093 | 0.0079 | 0.62 |
| N a | 0.1895 | 0.5136 | 0.0777 | 0.0096 | 0.0119 | 0.0179 | 0.0131 | 1.04 |
| N a | 0.8280 | 0.8521 | 0.4647 | 0.0072 | 0.0075 | 0.0103 | 0.0083 | 0.66 |
| N a | 0.0210 | 0.8614 | 0.0782 | 0.0095 | 0.0124 | 0.0174 | 0.0131 | 1.03 |
| N a | 0.0004 | 0.3505 | 0.6346 | 0.0069 | 0.0071 | 0.0085 | 0.0075 | 0.59 |
| N a | 0.1550 | 0.1906 | 0.4610 | 0.0070 | 0.0076 | 0.0102 | 0.0083 | 0.65 |
| N a | 0.3415 | 0.6828 | 0.6359 | 0.0075 | 0.0078 | 0.0103 | 0.0085 | 0.67 |
| N a | 0.3374 | 0.1890 | 0.0607 | 0.0095 | 0.0098 | 0.0132 | 0.0108 | 0.85 |
| N a | 0.9913 | 0.5236 | 0.4675 | 0.0071 | 0.0078 | 0.0098 | 0.0082 | 0.65 |
| N a | 0.6658 | 0.0144 | 0.6318 | 0.0071 | 0.0073 | 0.0098 | 0.0081 | 0.64 |
| N a | 0.6550 | 0.5176 | 0.0739 | 0.0092 | 0.0118 | 0.0167 | 0.0126 | 0.99 |
| N a | 0.3219 | 0.8515 | 0.4602 | 0.0074 | 0.0087 | 0.0113 | 0.0091 | 0.72 |
| Mn a | 0.4547 | 0.3094 | 0.5074 | 0.0072 | 0.0089 | 0.0107 | 0.0089 | 0.71 |
| Mn a | 0.7782 | 0.9574 | 0.0418 | 0.0092 | 0.0114 | 0.0255 | 0.0153 | 1.21 |
| Mn a | 0.9444 | 0.6173 | 0.0572 | 0.0093 | 0.0117 | 0.0393 | 0.0201 | 1.59 |
| Mn a | 0.1350 | 0.8061 | 0.6707 | 0.0073 | 0.0079 | 0.0155 | 0.0102 | 0.81 |
| Mn a | 0.2914 | 0.6460 | 0.5082 | 0.0073 | 0.0087 | 0.0111 | 0.0091 | 0.72 |
| Mn a | 0.6143 | 0.9752 | 0.5031 | 0.0074 | 0.0086 | 0.0111 | 0.0091 | 0.71 |
| Sn a | 0.0133 | 0.1774 | 0.8647 | 0.0107 | 0.0292 | 0.0344 | 0.0248 | 1.95 |
| Sn a | 0.2764 | 0.7950 | 0.3278 | 0.0110 | 0.0183 | 0.0184 | 0.0159 | 1.26 |
| Sn a | 0.9654 | 0.1386 | 0.6896 | 0.0059 | 0.0065 | 0.0087 | 0.0070 | 0.55 |
| Sn a | 0.7807 | 0.6447 | 0.5100 | 0.0060 | 0.0065 | 0.0081 | 0.0069 | 0.54 |
| Sn a | 0.9071 | 0.5580 | 0.8726 | 0.0116 | 0.0349 | 0.0737 | 0.0400 | 3.16 |
| Sn a | 0.1357 | 0.3022 | 0.1348 | 0.0088 | 0.0107 | 0.0128 | 0.0107 | 0.85 |
| Sn a | 0.1144 | 0.1675 | 0.3222 | 0.0108 | 0.0168 | 0.0207 | 0.0161 | 1.27 |
| Sn a | 0.8031 | 0.4837 | 0.6955 | 0.0059 | 0.0067 | 0.0086 | 0.0071 | 0.56 |
| Sn a | 0.1239 | 0.9776 | 0.5013 | 0.0059 | 0.0064 | 0.0088 | 0.0070 | 0.56 |
| Sn a | 0.2263 | 0.8817 | 0.8456 | 0.0103 | 0.0334 | 0.0543 | 0.0327 | 2.58 |
| Sn a | 0.4459 | 0.4784 | 0.3361 | 0.0094 | 0.0138 | 0.0156 | 0.0129 | 1.02 |
| Sn a | 0.9443 | 0.3083 | 0.5046 | 0.0058 | 0.0073 | 0.0083 | 0.0071 | 0.56 |
| Sn a | 0.5558 | 0.2192 | 0.8650 | 0.0105 | 0.0243 | 0.0289 | 0.0212 | 1.68 |
| Sn a | 0.2672 | 0.9402 | 0.0187 | 0.0082 | 0.0090 | 0.0106 | 0.0093 | 0.73 |
| Sn a | 0.7484 | 0.7970 | 0.3254 | 0.0109 | 0.0161 | 0.0194 | 0.0155 | 1.22 |
| Sn a | 0.4690 | 0.1452 | 0.6898 | 0.0058 | 0.0064 | 0.0088 | 0.0070 | 0.55 |
| Sn a | 0.3480 | 0.5113 | 0.8666 | 0.0116 | 0.0258 | 0.0308 | 0.0227 | 1.79 |
| Sn a | 0.6399 | 0.3101 | 0.1336 | 0.0088 | 0.0105 | 0.0126 | 0.0106 | 0.84 |
| Sn a | 0.6092 | 0.1547 | 0.3282 | 0.0105 | 0.0171 | 0.0186 | 0.0154 | 1.22 |
| Sn a | 0.3055 | 0.4825 | 0.6916 | 0.0060 | 0.0064 | 0.0093 | 0.0072 | 0.57 |
| Sn a | 0.6730 | 0.8323 | 0.8693 | 0.0105 | 0.0343 | 0.0443 | 0.0297 | 2.34 |
| Sn a | 0.4794 | 0.6590 | 0.1414 | 0.0101 | 0.0109 | 0.0124 | 0.0112 | 0.88 |
| Sn a | 0.9309 | 0.4780 | 0.3291 | 0.0103 | 0.0143 | 0.0214 | 0.0153 | 1.21 |
| Sn a | 0.6308 | 0.8150 | 0.6937 | 0.0058 | 0.0066 | 0.0094 | 0.0072 | 0.57 |

| T (K) | Mean U of H | Mean U of N | Mean U of Mn | Mean U of Sn |
| --- | --- | --- | --- | --- |
| 0 | 0.0183 | 0.0033 | 0.0023 | 0.0018 |
| 100 | 0.0209 | 0.0047 | 0.0046 | 0.0053 |
| 200 | 0.0252 | 0.0070 | 0.0083 | 0.0101 |
| 300 | 0.0302 | 0.0096 | 0.0121 | 0.0150 |
| 400 | 0.0358 | 0.0123 | 0.0160 | 0.0200 |
| 600 | 0.0481 | 0.0179 | 0.0239 | 0.0299 |
| 900 | 0.0679 | 0.0265 | 0.0357 | 0.0448 |

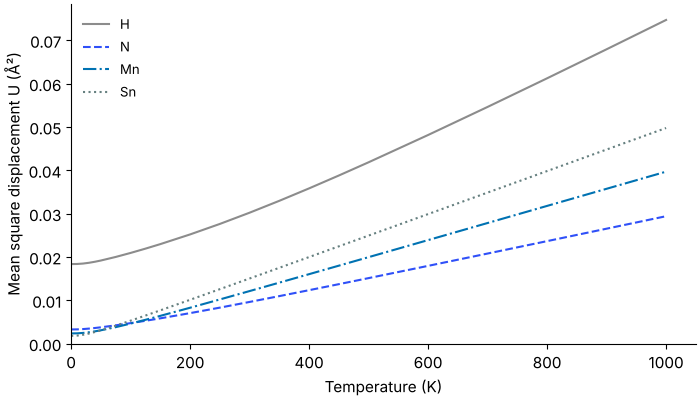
The harmonic mean square displacement along one direction in F3-3, averaged over directions and over each element's atoms. What remains at 0 K is zero-point motion.

#### The strongest X-ray line, worked through

For 0 0 1, d = 16.4254 Å, so 2θ = 5.38° and sin θ/λ = 0.0304 per Å. Each element's sum is over its atoms in the calculated cell of 54, and holds their phases and thermal factors.

| Element | f (electrons) | Sum, real part | Imaginary part |
| --- | --- | --- | --- |
| H | 0.98 | 5.238 | 1.858 |
| N | 6.91 | −4.464 | −0.466 |
| Mn | 24.72 | −1.575 | −0.386 |
| Sn | 49.59 | −0.720 | −1.613 |

Adding f times each sum gives |F| = 135.4 electrons. The line's strength is |F|² times the number of equivalent reflections, 2, times the Lorentz and polarisation factor (1 + cos²2θ)/(sin²θ·cos θ) = 906.4. Neutrons have the same form without the factor 1 + cos²2θ.

#### Lines

From 2θ = 3.1° to 70°, 236 distinct reflections reach 1% of the strongest for X-rays or for neutrons. These are the 150 strongest. Reflections that overlap are listed apart.

| h k l | d (Å) | 2θ (°) | Equivalents | X-ray F (electrons) | X-ray strength (strongest = 100) | Neutron F (fm) | Neutron strength (strongest = 100) |
| --- | --- | --- | --- | --- | --- | --- | --- |
| 0 0 1 | 16.4254 | 5.38 | 2 | 135.4 | 100.0 | 63.2 | 100.0 |
| 0 1 0 | 8.5707 | 10.31 | 2 | 46.5 | 3.2 | 15.2 | 1.6 |
| 0 1 −1 | 8.2373 | 10.73 | 2 | 45.4 | 2.8 | 6.4 | 0.3 |
| 0 0 2 | 8.2127 | 10.76 | 2 | 107.1 | 15.5 | 38.4 | 9.3 |
| 0 1 1 | 7.0884 | 12.48 | 2 | 48.9 | 2.4 | 9.8 | 0.4 |
| 0 1 −2 | 6.5547 | 13.50 | 2 | 100.0 | 8.5 | 31.1 | 3.9 |
| 1 0 −1 | 6.4608 | 13.69 | 2 | 65.6 | 3.6 | 24.4 | 2.3 |
| 1 0 1 | 5.8369 | 15.17 | 2 | 55.7 | 2.1 | 35.7 | 4.1 |
| 1 0 −2 | 5.5574 | 15.93 | 2 | 79.9 | 3.9 | 28.3 | 2.3 |
| 0 0 3 | 5.4751 | 16.18 | 2 | 82.2 | 4.0 | 48.2 | 6.5 |
| 0 1 2 | 5.4551 | 16.24 | 2 | 75.8 | 3.4 | 20.4 | 1.2 |
| 0 1 −3 | 5.0491 | 17.55 | 2 | 88.7 | 3.9 | 26.0 | 1.6 |
| 1 0 2 | 4.8129 | 18.42 | 2 | 91.1 | 3.8 | 26.1 | 1.5 |
| −1 1 2 | 4.7986 | 18.47 | 2 | 69.9 | 2.2 | 19.4 | 0.8 |
| 1 −1 2 | 4.7733 | 18.57 | 2 | 106.2 | 5.0 | 32.6 | 2.3 |
| 1 1 0 | 4.7516 | 18.66 | 2 | 115.5 | 5.9 | 42.5 | 3.8 |
| 0 0 4 | 4.1063 | 21.62 | 2 | 264.0 | 22.6 | 92.4 | 13.6 |
| 0 1 −4 | 3.9972 | 22.22 | 2 | 115.4 | 4.1 | 33.2 | 1.7 |
| 0 2 1 | 3.9739 | 22.35 | 2 | 130.2 | 5.1 | 28.8 | 1.2 |
| 1 0 −4 | 3.7408 | 23.77 | 2 | 124.3 | 4.1 | 46.3 | 2.8 |
| 1 −2 2 | 3.7310 | 23.83 | 2 | 112.6 | 3.4 | 50.1 | 3.3 |
| 0 2 2 | 3.5442 | 25.11 | 2 | 96.9 | 2.2 | 10.7 | 0.1 |
| 0 1 4 | 3.4659 | 25.68 | 2 | 163.4 | 6.0 | 29.3 | 1.0 |
| −1 1 4 | 3.3772 | 26.37 | 2 | 130.3 | 3.6 | 37.5 | 1.5 |
| 1 2 −1 | 3.3576 | 26.53 | 2 | 122.9 | 3.2 | 25.2 | 0.7 |
| 0 0 5 | 3.2851 | 27.12 | 2 | 703.8 | 100.0 | 173.2 | 30.9 |
| 1 2 0 | 3.2816 | 27.15 | 2 | 148.2 | 4.4 | 30.7 | 1.0 |
| 0 1 −5 | 3.2727 | 27.23 | 2 | 188.7 | 7.1 | 47.5 | 2.3 |
| −2 1 2 | 3.1759 | 28.07 | 2 | 108.2 | 2.2 | 21.4 | 0.4 |
| 0 2 3 | 3.1113 | 28.67 | 2 | 146.4 | 3.8 | 22.9 | 0.5 |
| 1 2 1 | 3.0945 | 28.83 | 2 | 159.1 | 4.5 | 22.3 | 0.5 |
| 2 −1 2 | 3.0096 | 29.66 | 2 | 117.1 | 2.3 | 19.0 | 0.3 |
| 2 −2 0 | 2.9446 | 30.33 | 2 | 481.7 | 36.9 | 11.2 | 0.1 |
| 2 1 −1 | 2.9286 | 30.50 | 2 | 342.5 | 18.4 | 46.9 | 1.8 |
| 0 3 −1 | 2.9052 | 30.75 | 2 | 360.1 | 20.0 | 29.7 | 0.7 |
| −2 2 1 | 2.9012 | 30.79 | 2 | 648.2 | 64.7 | 109.1 | 9.6 |
| 0 1 5 | 2.8966 | 30.85 | 2 | 151.5 | 3.5 | 22.0 | 0.4 |
| 2 −2 1 | 2.8956 | 30.86 | 2 | 310.0 | 14.7 | 91.0 | 6.7 |
| 2 1 −2 | 2.8900 | 30.92 | 2 | 455.8 | 31.7 | 103.4 | 8.6 |
| 2 1 0 | 2.8764 | 31.07 | 2 | 629.9 | 59.9 | 112.3 | 10.0 |
| 0 2 −5 | 2.8713 | 31.12 | 2 | 180.6 | 4.9 | 13.1 | 0.1 |
| 0 3 −2 | 2.8647 | 31.20 | 2 | 760.5 | 86.6 | 137.1 | 14.8 |
| 0 3 0 | 2.8569 | 31.28 | 2 | 331.7 | 16.4 | 103.1 | 8.4 |
| 1 2 2 | 2.8466 | 31.40 | 2 | 126.3 | 2.4 | 17.9 | 0.3 |
| 1 0 5 | 2.7831 | 32.14 | 2 | 171.8 | 4.1 | 26.9 | 0.5 |
| −2 2 2 | 2.7768 | 32.21 | 2 | 647.9 | 58.6 | 193.4 | 27.8 |
| 2 −2 2 | 2.7669 | 32.33 | 2 | 185.7 | 4.8 | 89.2 | 5.9 |
| 2 1 1 | 2.7467 | 32.57 | 2 | 603.8 | 49.7 | 178.6 | 23.2 |
| 0 3 −3 | 2.7458 | 32.59 | 2 | 525.6 | 37.6 | 163.4 | 19.4 |
| 0 0 6 | 2.7376 | 32.69 | 2 | 749.1 | 76.0 | 74.9 | 4.1 |
| 0 3 1 | 2.7320 | 32.75 | 2 | 29.2 | 0.1 | 73.9 | 3.9 |
| 0 2 4 | 2.7276 | 32.81 | 2 | 154.4 | 3.2 | 28.9 | 0.6 |
| −2 1 4 | 2.6919 | 33.26 | 2 | 129.9 | 2.2 | 21.6 | 0.3 |
| 1 1 −6 | 2.6167 | 34.24 | 2 | 178.8 | 3.9 | 35.1 | 0.8 |
| 1 2 −5 | 2.6152 | 34.26 | 2 | 157.9 | 3.0 | 25.9 | 0.4 |
| −2 2 3 | 2.5994 | 34.48 | 2 | 187.0 | 4.2 | 39.5 | 1.0 |
| 2 1 −4 | 2.5971 | 34.51 | 2 | 407.5 | 20.0 | 94.9 | 5.9 |
| 2 −2 3 | 2.5873 | 34.64 | 2 | 358.0 | 15.3 | 81.8 | 4.4 |
| 0 3 −4 | 2.5748 | 34.82 | 2 | 186.7 | 4.1 | 52.1 | 1.7 |
| 2 1 2 | 2.5679 | 34.91 | 2 | 264.5 | 8.2 | 12.0 | 0.1 |
| 0 3 2 | 2.5579 | 35.05 | 2 | 422.4 | 20.7 | 60.2 | 2.3 |
| 0 2 −6 | 2.5246 | 35.53 | 2 | 163.1 | 3.0 | 5.5 | 0.0 |
| −2 1 5 | 2.4358 | 36.87 | 2 | 162.9 | 2.8 | 26.4 | 0.4 |
| 2 0 4 | 2.4065 | 37.34 | 2 | 185.4 | 3.5 | 31.0 | 0.5 |
| 2 1 −5 | 2.3998 | 37.44 | 2 | 535.1 | 28.8 | 21.4 | 0.3 |
| −2 2 4 | 2.3993 | 37.45 | 2 | 172.0 | 3.0 | 116.7 | 7.7 |
| 2 −2 4 | 2.3867 | 37.66 | 2 | 644.5 | 41.3 | 32.7 | 0.6 |
| 0 3 −5 | 2.3806 | 37.76 | 2 | 168.4 | 2.8 | 114.7 | 7.3 |
| 2 1 3 | 2.3692 | 37.95 | 2 | 200.7 | 3.9 | 135.7 | 10.1 |
| 0 3 3 | 2.3628 | 38.05 | 2 | 551.5 | 29.5 | 68.0 | 2.5 |
| 1 2 −6 | 2.3628 | 38.05 | 2 | 222.3 | 4.8 | 42.7 | 1.0 |
| 0 0 7 | 2.3465 | 38.33 | 2 | 192.0 | 3.5 | 97.5 | 5.1 |
| 2 0 −6 | 2.2771 | 39.54 | 2 | 182.0 | 3.0 | 25.5 | 0.3 |
| 2 1 −6 | 2.2010 | 40.97 | 2 | 300.1 | 7.4 | 98.0 | 4.6 |
| −2 2 5 | 2.1988 | 41.01 | 2 | 374.6 | 11.5 | 63.3 | 1.9 |
| 2 −2 5 | 2.1866 | 41.25 | 2 | 176.1 | 2.5 | 79.7 | 3.0 |
| 0 3 −6 | 2.1849 | 41.29 | 2 | 347.7 | 9.8 | 97.0 | 4.5 |
| 2 1 4 | 2.1714 | 41.56 | 2 | 309.2 | 7.6 | 36.2 | 0.6 |
| 0 3 4 | 2.1677 | 41.63 | 2 | 325.7 | 8.4 | 50.0 | 1.2 |
| 0 0 8 | 2.0532 | 44.07 | 2 | 165.4 | 1.9 | 102.6 | 4.4 |
| 2 1 −7 | 2.0136 | 44.98 | 2 | 289.4 | 5.6 | 118.8 | 5.7 |
| 0 3 −7 | 2.0003 | 45.30 | 2 | 251.5 | 4.2 | 48.3 | 0.9 |
| 2 −2 6 | 1.9994 | 45.32 | 2 | 425.4 | 11.9 | 154.3 | 9.6 |
| 2 1 5 | 1.9865 | 45.63 | 2 | 317.6 | 6.5 | 63.2 | 1.6 |
| 0 3 5 | 1.9845 | 45.68 | 2 | 372.1 | 8.9 | 165.3 | 10.8 |
| 2 1 −8 | 1.8435 | 49.40 | 2 | 314.8 | 5.4 | 95.6 | 3.2 |
| −2 2 7 | 1.8401 | 49.49 | 2 | 758.4 | 30.9 | 254.9 | 22.5 |
| 0 3 −8 | 1.8326 | 49.71 | 2 | 707.5 | 26.7 | 228.7 | 17.9 |
| 2 −2 7 | 1.8301 | 49.78 | 2 | 253.1 | 3.4 | 83.1 | 2.4 |
| 2 1 6 | 1.8192 | 50.10 | 2 | 688.9 | 24.8 | 246.9 | 20.6 |
| 0 3 6 | 1.8184 | 50.13 | 2 | 275.6 | 4.0 | 42.2 | 0.6 |
| −4 1 1 | 1.7016 | 53.83 | 2 | 808.9 | 29.1 | 239.9 | 17.3 |
| −4 1 2 | 1.6945 | 54.08 | 2 | 306.7 | 4.1 | 98.9 | 2.9 |
| 2 1 −9 | 1.6920 | 54.16 | 2 | 312.7 | 4.3 | 125.5 | 4.7 |
| −2 2 8 | 1.6886 | 54.28 | 2 | 281.5 | 3.5 | 59.7 | 1.1 |
| 2 −5 1 | 1.6878 | 54.31 | 2 | 820.7 | 29.3 | 251.4 | 18.8 |
| 0 3 −9 | 1.6830 | 54.48 | 2 | 287.6 | 3.6 | 58.8 | 1.0 |
| 2 −2 8 | 1.6798 | 54.59 | 2 | 274.8 | 3.2 | 101.8 | 3.0 |
| 2 4 −2 | 1.6788 | 54.62 | 2 | 747.2 | 24.0 | 231.5 | 15.8 |
| 2 −5 0 | 1.6787 | 54.63 | 2 | 275.4 | 3.3 | 90.5 | 2.4 |
| 2 1 7 | 1.6705 | 54.92 | 2 | 347.9 | 5.1 | 110.8 | 3.6 |
| 0 3 7 | 1.6705 | 54.92 | 2 | 235.5 | 2.4 | 54.1 | 0.9 |
| 2 4 −1 | 1.6680 | 55.01 | 2 | 236.0 | 2.4 | 99.3 | 2.9 |
| 4 −1 3 | 1.5658 | 58.94 | 2 | 62.6 | 0.1 | 92.1 | 2.2 |
| 2 1 −10 | 1.5584 | 59.24 | 2 | 456.7 | 7.5 | 156.4 | 6.3 |
| −2 2 9 | 1.5552 | 59.38 | 2 | 165.1 | 1.0 | 146.7 | 5.6 |
| 0 3 −10 | 1.5510 | 59.56 | 2 | 130.4 | 0.6 | 133.6 | 4.6 |
| 2 −2 9 | 1.5474 | 59.71 | 2 | 482.5 | 8.2 | 171.0 | 7.5 |
| 2 4 2 | 1.5472 | 59.72 | 2 | 62.7 | 0.1 | 100.3 | 2.6 |
| 0 3 8 | 1.5399 | 60.03 | 2 | 439.5 | 6.7 | 179.0 | 8.1 |
| 2 1 8 | 1.5395 | 60.05 | 2 | 68.4 | 0.2 | 103.2 | 2.7 |
| −4 1 6 | 1.5179 | 60.99 | 2 | 352.9 | 4.2 | 135.9 | 4.6 |
| 4 −1 4 | 1.5041 | 61.61 | 2 | 549.7 | 9.9 | 152.3 | 5.7 |
| 2 4 −7 | 1.5025 | 61.69 | 2 | 445.6 | 6.5 | 122.6 | 3.7 |
| 2 −5 6 | 1.5021 | 61.70 | 2 | 556.1 | 10.1 | 150.6 | 5.5 |
| −2 5 4 | 1.5004 | 61.78 | 2 | 333.4 | 3.6 | 118.6 | 3.4 |
| 0 0 11 | 1.4932 | 62.11 | 2 | 639.5 | 13.2 | 59.9 | 0.9 |
| 2 4 3 | 1.4875 | 62.38 | 2 | 416.4 | 5.5 | 111.1 | 3.0 |
| 4 −4 0 | 1.4723 | 63.09 | 2 | 309.4 | 3.0 | 88.4 | 1.8 |
| −4 4 1 | 1.4672 | 63.34 | 2 | 309.1 | 2.9 | 103.9 | 2.5 |
| 4 −4 1 | 1.4657 | 63.41 | 2 | 486.1 | 7.3 | 107.8 | 2.7 |
| 4 2 −2 | 1.4643 | 63.48 | 2 | 280.6 | 2.4 | 13.4 | 0.0 |
| 4 2 −3 | 1.4603 | 63.67 | 2 | 453.9 | 6.3 | 127.7 | 3.8 |
| −4 1 7 | 1.4525 | 64.06 | 2 | 540.7 | 8.8 | 78.9 | 1.4 |
| 4 −4 2 | 1.4478 | 64.29 | 2 | 368.2 | 4.0 | 152.1 | 5.3 |
| 0 6 −1 | 1.4459 | 64.38 | 2 | 289.5 | 2.5 | 65.3 | 1.0 |
| 4 2 −4 | 1.4450 | 64.43 | 2 | 379.7 | 4.3 | 144.1 | 4.8 |
| 2 1 −11 | 1.4410 | 64.63 | 2 | 309.6 | 2.8 | 78.3 | 1.4 |
| 2 4 −8 | 1.4391 | 64.72 | 2 | 426.1 | 5.3 | 87.1 | 1.7 |
| 4 −1 5 | 1.4380 | 64.78 | 2 | 426.3 | 5.3 | 89.6 | 1.8 |
| 2 −5 7 | 1.4376 | 64.80 | 2 | 391.4 | 4.5 | 66.4 | 1.0 |
| −2 5 5 | 1.4358 | 64.89 | 2 | 585.6 | 10.0 | 110.9 | 2.8 |
| 2 −2 10 | 1.4311 | 65.13 | 2 | 349.8 | 3.5 | 46.2 | 0.5 |
| 0 6 0 | 1.4284 | 65.27 | 2 | 514.8 | 7.7 | 181.3 | 7.4 |
| 0 3 9 | 1.4250 | 65.44 | 2 | 397.9 | 4.5 | 49.2 | 0.5 |
| −4 4 3 | 1.4238 | 65.51 | 2 | 331.8 | 3.2 | 74.8 | 1.2 |
| 2 4 4 | 1.4233 | 65.53 | 2 | 504.2 | 7.3 | 130.7 | 3.8 |
| 4 2 −5 | 1.4194 | 65.73 | 2 | 205.9 | 1.2 | 99.2 | 2.2 |
| 4 2 1 | 1.4098 | 66.24 | 2 | 293.4 | 2.4 | 35.7 | 0.3 |
| 0 6 −5 | 1.4068 | 66.40 | 2 | 335.8 | 3.1 | 94.4 | 2.0 |
| −4 4 4 | 1.3884 | 67.40 | 2 | 317.2 | 2.7 | 52.1 | 0.6 |
| −4 1 8 | 1.3849 | 67.59 | 2 | 98.1 | 0.3 | 106.3 | 2.4 |
| 4 −4 4 | 1.3835 | 67.67 | 2 | 227.6 | 1.4 | 131.1 | 3.7 |
| 2 4 −9 | 1.3734 | 68.23 | 2 | 32.7 | 0.0 | 108.4 | 2.5 |
| 4 2 2 | 1.3734 | 68.23 | 2 | 419.7 | 4.6 | 74.7 | 1.2 |
| 0 6 −6 | 1.3729 | 68.26 | 2 | 388.9 | 4.0 | 4.9 | 0.0 |
| 2 −5 8 | 1.3711 | 68.36 | 2 | 175.9 | 0.8 | 108.9 | 2.5 |
| 0 6 2 | 1.3660 | 68.65 | 2 | 61.1 | 0.1 | 117.0 | 2.9 |
| −4 4 5 | 1.3464 | 69.80 | 2 | 331.9 | 2.8 | 68.2 | 1.0 |
| 4 2 −7 | 1.3443 | 69.92 | 2 | 243.6 | 1.5 | 111.1 | 2.5 |

### Limits

As a test, six supercells were drawn from the harmonic phonons' own distribution of displacements, with zero-point motion. This is the rms force that the harmonic constants miss in them, as a share of the whole, at the first of 100, 300 and 600 K where it passes 40%. The test's supercell is smaller than the phonons', and has harmonic constants of its own. A large share need not shift an element's mean frequency much.

| T (K) | All atoms of F3-3 | H | N | Mn | Sn |
| --- | --- | --- | --- | --- | --- |
| 100 | 39% | 44% | 39% | 21% | 20% |
| 600 | 45% | 53% | 46% | 32% | 36% |

Texture, absorption, anomalous scattering and diffuse scattering are left out. The neutron pattern is the nuclei's alone, with no magnetic lines. With the force constants interpolated between the supercell's own wave vectors, F3-3 has imaginary modes down to 1.20i THz, which are left out of any sum that meets them. At q = (−1/3, −1/6, 1/3) in the conventional cell's reciprocal axes, interpolation gives 1.20i THz, and a supercell that holds that wave vector gives 1.20i THz. So the structure may distort when cold, and values that hang on the lowest modes are unsure. In F3-3 45% of the rms force at 600 K isn't harmonic, so its values at that temperature and above are rough. For H in F3-3 44% of the rms force isn't harmonic at 100 K, so that element's motion is rough from there. No separate long-range electric term is added to the phonons, so the splitting of longitudinal from transverse optical modes is missing at Γ and rough near it. Ordinary hydrogen gives neutrons a large incoherent background, and the deuteride's strengths would differ. Fluorescence from Mn would raise the background at this wavelength (copper Kα₁).

DFT did not finish relaxing F3-3, so its peaks' angles, and their shifts in the learned potential's cell, are for a cell that isn't at DFT's minimum.

## Local structure and the atoms' vibrations of polymorph F3-3

The phonons here are calculated in the learned interatomic potential that was used for the structure search.

Total scattering and X-ray absorption fine structure see distances between atoms, blurred by vibration. Neighbours tend to move together, so the blur is less than their separate motions would give. For two atoms joined by the unit vector d, the mean square relative displacement is σ² = d·U₁·d + d·U₂·d − 2⟨(d·u₁)(d·u₂)⟩, where U is an atom's own mean square displacement and the last term is summed over all the phonons with their phases.

### Polymorph F3-3

The phonons are the learned potential's, from a supercell of 2268 atoms and a mesh of 10×8×4 wave vectors. Distances are those of its static structure, with no thermal expansion.

#### Near contacts

Each row is a set of contacts that symmetry makes equal, in the first shell of its two elements. Two elements are listed if their shortest distance is within 1.25 times the larger of their nearest-neighbour distances. A shell ends at the widest gap in their distances that begins within 1.35 times the shortest. σ² is in Å². The last column is the share of the two atoms' separate motion at 300 K that their moving together removes.

| Pair | Length (Å) | In the primitive cell | σ² at 20 K | σ² at 100 K | σ² at 200 K | σ² at 300 K | σ² at 450 K | σ² at 600 K | Correlation |
| --- | --- | --- | --- | --- | --- | --- | --- | --- | --- |
| H–N | 1.026 | 1 | 0.0054 | 0.0054 | 0.0054 | 0.0054 | 0.0054 | 0.0054 | 84% |
| H–N | 1.028 | 1 | 0.0054 | 0.0054 | 0.0054 | 0.0054 | 0.0054 | 0.0054 | 86% |
| H–N | 1.029 | 1 | 0.0054 | 0.0054 | 0.0054 | 0.0054 | 0.0054 | 0.0054 | 82% |
| H–N | 1.029 | 1 | 0.0054 | 0.0054 | 0.0054 | 0.0054 | 0.0054 | 0.0054 | 85% |
| H–N | 1.030 | 1 | 0.0054 | 0.0054 | 0.0054 | 0.0054 | 0.0054 | 0.0054 | 86% |
| H–N | 1.031 | 1 | 0.0054 | 0.0054 | 0.0054 | 0.0054 | 0.0054 | 0.0054 | 84% |
| Mn–H | 2.537 | 1 | 0.0184 | 0.0186 | 0.0195 | 0.0212 | 0.0251 | 0.0297 | 59% |
| Mn–H | 2.537 | 1 | 0.0174 | 0.0175 | 0.0181 | 0.0195 | 0.0227 | 0.0267 | 55% |
| Mn–H | 2.546 | 1 | 0.0178 | 0.0179 | 0.0187 | 0.0202 | 0.0237 | 0.0280 | 53% |
| Mn–H | 2.589 | 1 | 0.0177 | 0.0178 | 0.0185 | 0.0201 | 0.0236 | 0.0280 | 67% |
| Mn–H | 2.620 | 1 | 0.0176 | 0.0177 | 0.0185 | 0.0202 | 0.0239 | 0.0283 | 60% |
| Mn–H | 2.643 | 1 | 0.0175 | 0.0176 | 0.0185 | 0.0203 | 0.0241 | 0.0287 | 57% |
| Mn–H | 3.202 | 1 | 0.0264 | 0.0302 | 0.0373 | 0.0458 | 0.0602 | 0.0758 | 18% |
| Mn–N | 2.043 | 1 | 0.0032 | 0.0033 | 0.0036 | 0.0043 | 0.0055 | 0.0069 | 75% |
| Mn–N | 2.052 | 1 | 0.0031 | 0.0031 | 0.0035 | 0.0040 | 0.0052 | 0.0064 | 76% |
| Mn–N | 2.056 | 1 | 0.0031 | 0.0032 | 0.0035 | 0.0041 | 0.0053 | 0.0066 | 76% |
| Mn–N | 2.057 | 1 | 0.0032 | 0.0032 | 0.0035 | 0.0041 | 0.0053 | 0.0066 | 76% |
| Mn–N | 2.059 | 1 | 0.0032 | 0.0032 | 0.0036 | 0.0042 | 0.0054 | 0.0067 | 76% |
| Mn–N | 2.072 | 1 | 0.0031 | 0.0032 | 0.0035 | 0.0041 | 0.0053 | 0.0066 | 78% |
| Mn–N | 2.074 | 1 | 0.0033 | 0.0034 | 0.0037 | 0.0044 | 0.0057 | 0.0072 | 76% |
| Mn–N | 2.077 | 1 | 0.0033 | 0.0034 | 0.0038 | 0.0045 | 0.0058 | 0.0073 | 75% |
| Mn–N | 2.081 | 1 | 0.0032 | 0.0033 | 0.0037 | 0.0043 | 0.0056 | 0.0071 | 82% |
| Mn–N | 2.084 | 1 | 0.0032 | 0.0033 | 0.0037 | 0.0044 | 0.0057 | 0.0072 | 83% |
| Mn–N | 2.089 | 1 | 0.0032 | 0.0033 | 0.0038 | 0.0045 | 0.0058 | 0.0074 | 79% |
| Mn–N | 2.091 | 1 | 0.0033 | 0.0034 | 0.0038 | 0.0045 | 0.0059 | 0.0074 | 70% |
| Mn–N | 2.096 | 1 | 0.0033 | 0.0034 | 0.0039 | 0.0046 | 0.0060 | 0.0076 | 80% |
| Mn–N | 2.104 | 1 | 0.0034 | 0.0034 | 0.0039 | 0.0047 | 0.0061 | 0.0077 | 71% |
| Mn–N | 2.110 | 1 | 0.0034 | 0.0035 | 0.0039 | 0.0047 | 0.0061 | 0.0077 | 71% |
| Mn–N | 2.111 | 1 | 0.0035 | 0.0036 | 0.0041 | 0.0050 | 0.0066 | 0.0083 | 70% |
| Mn–N | 2.111 | 1 | 0.0034 | 0.0034 | 0.0039 | 0.0047 | 0.0062 | 0.0078 | 71% |
| Mn–N | 2.113 | 1 | 0.0035 | 0.0037 | 0.0043 | 0.0052 | 0.0069 | 0.0088 | 75% |
| Mn–N | 2.116 | 1 | 0.0034 | 0.0036 | 0.0041 | 0.0049 | 0.0065 | 0.0082 | 80% |
| Mn–N | 2.129 | 1 | 0.0036 | 0.0037 | 0.0044 | 0.0054 | 0.0072 | 0.0091 | 73% |
| Mn–N | 2.132 | 1 | 0.0036 | 0.0038 | 0.0045 | 0.0055 | 0.0073 | 0.0093 | 74% |
| Sn–N | 2.011 | 1 | 0.0021 | 0.0022 | 0.0022 | 0.0024 | 0.0029 | 0.0035 | 83% |
| Sn–N | 2.011 | 1 | 0.0021 | 0.0021 | 0.0022 | 0.0024 | 0.0029 | 0.0035 | 82% |
| Sn–N | 2.020 | 1 | 0.0022 | 0.0022 | 0.0023 | 0.0025 | 0.0030 | 0.0037 | 84% |
| Sn–N | 2.050 | 1 | 0.0023 | 0.0023 | 0.0024 | 0.0027 | 0.0033 | 0.0040 | 81% |
| Sn–N | 2.050 | 1 | 0.0023 | 0.0023 | 0.0024 | 0.0027 | 0.0033 | 0.0040 | 81% |
| Sn–N | 2.051 | 1 | 0.0023 | 0.0023 | 0.0024 | 0.0027 | 0.0033 | 0.0041 | 80% |
| Sn–N | 2.052 | 1 | 0.0023 | 0.0023 | 0.0024 | 0.0027 | 0.0033 | 0.0040 | 80% |
| Sn–N | 2.053 | 1 | 0.0023 | 0.0023 | 0.0024 | 0.0027 | 0.0033 | 0.0040 | 80% |
| Sn–N | 2.068 | 1 | 0.0024 | 0.0024 | 0.0025 | 0.0029 | 0.0035 | 0.0043 | 80% |
| Sn–N | 2.076 | 1 | 0.0025 | 0.0025 | 0.0026 | 0.0029 | 0.0037 | 0.0045 | 85% |
| Sn–N | 2.082 | 1 | 0.0025 | 0.0025 | 0.0027 | 0.0031 | 0.0038 | 0.0047 | 79% |
| Sn–N | 2.095 | 1 | 0.0026 | 0.0026 | 0.0028 | 0.0032 | 0.0041 | 0.0050 | 79% |
| Sn–N | 2.104 | 1 | 0.0026 | 0.0026 | 0.0028 | 0.0032 | 0.0040 | 0.0050 | 83% |
| Sn–N | 2.106 | 1 | 0.0026 | 0.0026 | 0.0028 | 0.0033 | 0.0042 | 0.0051 | 80% |
| Sn–N | 2.106 | 1 | 0.0025 | 0.0026 | 0.0028 | 0.0033 | 0.0042 | 0.0052 | 82% |
| Sn–N | 2.125 | 1 | 0.0027 | 0.0027 | 0.0030 | 0.0035 | 0.0045 | 0.0056 | 75% |
| Sn–N | 2.126 | 1 | 0.0027 | 0.0027 | 0.0030 | 0.0034 | 0.0044 | 0.0054 | 75% |
| Sn–N | 2.126 | 1 | 0.0026 | 0.0027 | 0.0030 | 0.0035 | 0.0045 | 0.0055 | 79% |
| Sn–N | 2.127 | 1 | 0.0027 | 0.0027 | 0.0030 | 0.0035 | 0.0044 | 0.0055 | 75% |
| Sn–N | 2.130 | 1 | 0.0026 | 0.0027 | 0.0030 | 0.0035 | 0.0045 | 0.0055 | 81% |
| Sn–N | 2.138 | 1 | 0.0028 | 0.0029 | 0.0032 | 0.0037 | 0.0048 | 0.0060 | 74% |
| Sn–N | 2.139 | 1 | 0.0027 | 0.0028 | 0.0031 | 0.0036 | 0.0046 | 0.0058 | 74% |
| Sn–N | 2.140 | 1 | 0.0028 | 0.0029 | 0.0032 | 0.0038 | 0.0049 | 0.0061 | 75% |
| Sn–N | 2.140 | 1 | 0.0028 | 0.0029 | 0.0031 | 0.0037 | 0.0047 | 0.0059 | 75% |
| Sn–N | 2.141 | 1 | 0.0028 | 0.0028 | 0.0031 | 0.0037 | 0.0048 | 0.0060 | 73% |
| Sn–N | 2.145 | 1 | 0.0028 | 0.0029 | 0.0032 | 0.0037 | 0.0048 | 0.0060 | 74% |
| Sn–N | 2.153 | 1 | 0.0029 | 0.0030 | 0.0033 | 0.0039 | 0.0050 | 0.0063 | 74% |
| Sn–N | 2.158 | 1 | 0.0029 | 0.0030 | 0.0034 | 0.0040 | 0.0053 | 0.0067 | 79% |
| Sn–N | 2.160 | 1 | 0.0030 | 0.0031 | 0.0035 | 0.0041 | 0.0054 | 0.0068 | 81% |
| Sn–N | 2.170 | 1 | 0.0031 | 0.0032 | 0.0036 | 0.0044 | 0.0058 | 0.0073 | 80% |
| Sn–N | 2.171 | 1 | 0.0030 | 0.0031 | 0.0034 | 0.0041 | 0.0053 | 0.0067 | 79% |
| Sn–N | 2.172 | 1 | 0.0029 | 0.0030 | 0.0034 | 0.0040 | 0.0053 | 0.0067 | 83% |
| Sn–N | 2.173 | 1 | 0.0029 | 0.0030 | 0.0034 | 0.0040 | 0.0052 | 0.0066 | 83% |
| Sn–N | 2.174 | 1 | 0.0030 | 0.0031 | 0.0034 | 0.0041 | 0.0054 | 0.0067 | 79% |
| Sn–N | 2.180 | 1 | 0.0029 | 0.0031 | 0.0035 | 0.0041 | 0.0054 | 0.0068 | 70% |
| Sn–N | 2.180 | 1 | 0.0030 | 0.0031 | 0.0035 | 0.0042 | 0.0055 | 0.0070 | 69% |
| Sn–N | 2.191 | 1 | 0.0031 | 0.0032 | 0.0036 | 0.0043 | 0.0057 | 0.0072 | 83% |
| Sn–N | 2.192 | 1 | 0.0031 | 0.0032 | 0.0036 | 0.0044 | 0.0057 | 0.0072 | 83% |
| Sn–N | 2.193 | 1 | 0.0030 | 0.0031 | 0.0036 | 0.0043 | 0.0057 | 0.0072 | 69% |
| Sn–N | 2.215 | 1 | 0.0031 | 0.0032 | 0.0038 | 0.0046 | 0.0061 | 0.0078 | 79% |
| Sn–N | 2.238 | 1 | 0.0033 | 0.0034 | 0.0041 | 0.0050 | 0.0067 | 0.0085 | 75% |
| Sn–N | 2.238 | 1 | 0.0033 | 0.0034 | 0.0041 | 0.0050 | 0.0067 | 0.0086 | 75% |
| Sn–N | 2.263 | 1 | 0.0036 | 0.0039 | 0.0048 | 0.0061 | 0.0084 | 0.0108 | 71% |
| Sn–N | 2.265 | 1 | 0.0036 | 0.0039 | 0.0048 | 0.0061 | 0.0083 | 0.0107 | 70% |
| Sn–N | 2.278 | 1 | 0.0038 | 0.0043 | 0.0055 | 0.0071 | 0.0098 | 0.0126 | 67% |

Where a shell is narrow, a measurement sees its thermal σ² and the static variance of its lengths added together. By kind, and split at any gap of over 0.2 Å, these are:

| Pair | Contacts in the primitive cell | Mean length (Å) | Static variance (Å²) | Thermal σ² at 20 K (Å²) | At 300 K | Range of lengths (Å) | Range of σ² at 300 K |
| --- | --- | --- | --- | --- | --- | --- | --- |
| H–N | 6 | 1.029 | 0.0000 | 0.0054 | 0.0054 | 1.026 to 1.031 | 0.0054 to 0.0054 |
| Mn–H from 2.54 Å | 6 | 2.579 | 0.0017 | 0.0177 | 0.0202 | 2.537 to 2.643 | 0.0195 to 0.0212 |
| Mn–H from 3.20 Å | 1 | 3.202 | 0.0000 | 0.0264 | 0.0458 | 3.202 to 3.202 | 0.0458 to 0.0458 |
| Mn–N | 21 | 2.088 | 0.0007 | 0.0033 | 0.0046 | 2.043 to 2.132 | 0.0040 to 0.0055 |
| Sn–N | 45 | 2.137 | 0.0044 | 0.0028 | 0.0038 | 2.011 to 2.278 | 0.0024 to 0.0071 |

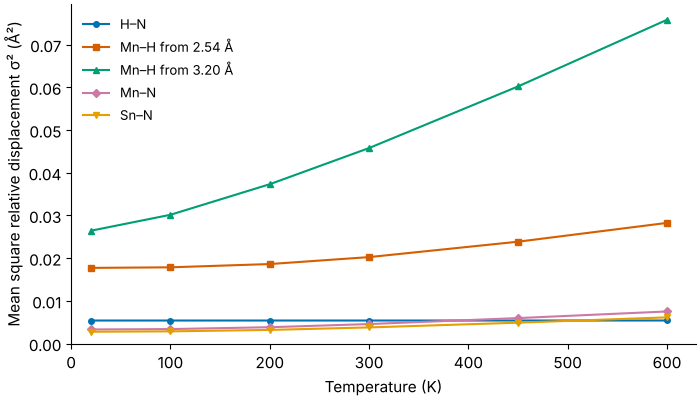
The mean σ² of each kind of near contact in F3-3. A stiff bond has a small value that rises slowly.

#### Pair distribution

Every pair within 13.5 Å adds a Gaussian of variance σ² at its distance. With ρᵢⱼ(r) the pairs of two elements per Å and per atom, each counted from both of its atoms, ρ the atoms per Å³ and w an element's weight, G(r) = Σ wᵢ·wⱼ·ρᵢⱼ(r)/(⟨w⟩²·r) − 4πr·ρ. Here ρ = 1/17.645. For X-rays w is taken as the atomic number, and for neutrons it is the natural element's scattering length in pymatgen's table. That length is negative for H and Mn, whose pairs with the other elements give negative peaks. At 300 K, in 1/Å²:

| r (Å) | X-rays | neutrons |
| --- | --- | --- |
| 1.20 | −0.85 | −0.95 |
| 1.30 | −0.93 | −0.93 |
| 1.40 | −1.00 | −1.00 |
| 1.50 | −1.07 | −1.07 |
| 1.60 | −1.14 | −1.14 |
| 1.70 | −1.21 | −1.21 |
| 1.80 | −1.28 | −1.28 |
| 1.90 | −1.31 | −1.33 |
| 2.00 | −0.59 | 0.09 |
| 2.10 | 0.50 | 3.26 |
| 2.20 | −0.27 | 3.33 |
| 2.30 | −1.34 | −0.24 |
| 2.40 | −1.66 | −1.56 |
| 2.50 | −1.74 | −1.94 |
| 2.60 | −1.79 | −2.20 |
| 2.70 | −1.57 | −2.30 |
| 2.80 | −0.49 | −1.98 |
| 2.90 | −0.56 | −2.06 |
| 3.00 | −1.06 | −2.07 |
| 3.10 | −0.50 | −1.09 |
| 3.20 | 1.03 | 1.57 |
| 3.30 | 4.40 | 6.18 |
| 3.40 | 5.97 | 7.12 |
| 3.50 | 4.18 | 2.99 |
| 3.60 | 2.71 | −0.08 |
| 3.70 | 0.96 | −1.16 |
| 3.80 | −0.11 | −0.78 |
| 3.90 | −0.20 | 0.85 |
| 4.00 | −0.16 | 2.28 |
| 4.10 | −0.34 | 2.31 |
| 4.20 | −0.50 | 1.42 |
| 4.30 | −0.59 | 0.12 |
| 4.40 | −0.75 | −1.05 |
| 4.50 | −0.99 | −1.70 |
| 4.60 | −1.12 | −1.76 |
| 4.70 | −0.95 | −1.40 |
| 4.80 | −0.68 | −1.32 |
| 4.90 | −0.72 | −1.94 |
| 5.00 | −1.15 | −2.46 |
| 5.10 | −1.47 | −1.67 |
| 5.20 | −1.50 | −0.13 |
| 5.30 | −1.61 | 0.55 |
| 5.40 | −1.82 | 0.02 |
| 5.50 | −1.89 | −0.99 |
| 5.60 | −1.25 | −0.87 |
| 5.70 | 0.61 | 1.20 |
| 5.80 | 2.83 | 3.53 |
| 5.90 | 3.55 | 3.03 |
| 6.00 | 2.70 | 0.74 |
| 6.10 | 1.75 | −0.06 |
| 6.20 | 1.42 | 0.78 |
| 6.30 | 0.89 | 1.40 |
| 6.40 | −0.04 | 0.99 |
| 6.50 | −0.57 | 0.34 |
| 6.60 | −0.08 | 0.58 |
| 6.70 | 0.71 | 1.15 |
| 6.80 | 0.53 | 0.70 |
| 6.90 | −0.07 | −0.07 |
| 7.00 | −0.06 | 0.12 |
| 7.10 | −0.08 | 0.26 |
| 7.20 | −0.68 | −0.58 |
| 7.30 | −1.19 | −1.36 |
| 7.40 | −1.01 | −1.30 |
| 7.50 | −0.22 | −0.92 |
| 7.60 | 0.64 | −0.86 |
| 7.70 | 0.99 | −0.72 |
| 7.80 | 0.74 | 0.06 |
| 7.90 | 0.05 | 0.70 |
| 8.00 | −0.93 | 0.33 |

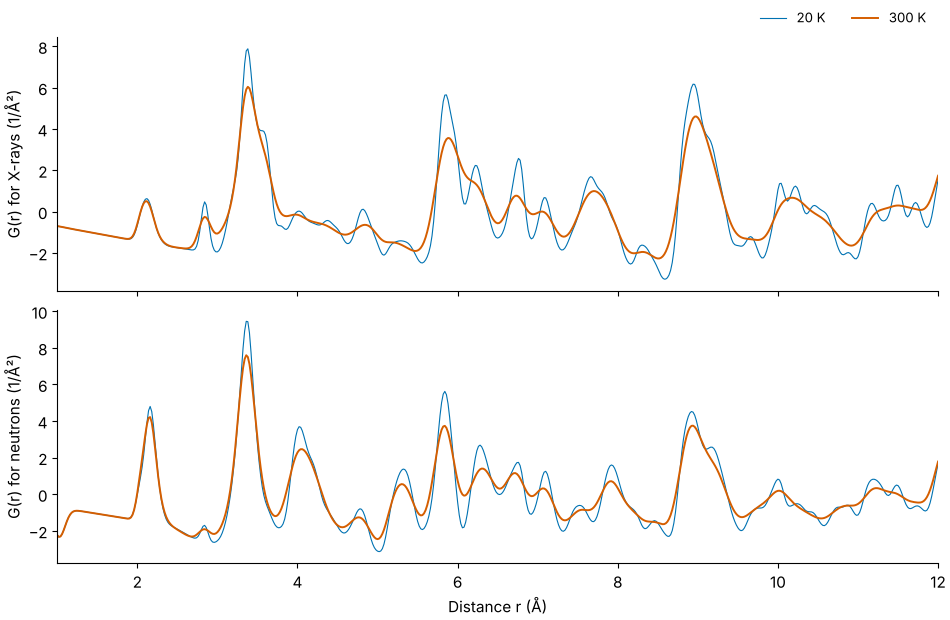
The reduced pair distribution function of F3-3 at 20 and 300 K, weighted for X-rays and for neutrons. The peaks' widths come from harmonic vibration alone, with no instrument's blur.

#### Kinetic energies and isotopes

An atom's kinetic energy K is half of its share of every mode's energy, and its mean force constant is its mass times its mean square angular frequency. K exceeds the classical 3kT/2 by an amount that, when hot, goes as the force constant over the mass, so among one element's sites the stiffest draws the heavy isotopes most. Modes too soft to count elsewhere are given their classical energy here. For a nominal isotope one unit heavier than the element's mean mass m, whether or not it has one, ln β = (K/kT − 3/2)/(m + 1), to first order in the mass. For the first site below at 300 K that is (153.532/25.852 − 1.5)/(1.01 + 1) = 2210.60×10⁻³. Between two phases at equilibrium the difference of their 1000 ln β is the vibrational part of the fractionation, per thousand. In the heaviest elements the nucleus's size matters more.

| Element | Atoms | Nearest neighbour (Å) | K at 20 K (meV) | K at 300 K | K at 600 K | Force constant (N/m) | 1000 ln β at 300 K | At 600 K |
| --- | --- | --- | --- | --- | --- | --- | --- | --- |
| H | 1 | 1.031 | 151.179 | 153.532 | 167.709 | 233 | 2210.60 | 868.35 |
| H | 1 | 1.026 | 145.523 | 148.624 | 164.840 | 232 | 2116.05 | 840.71 |
| H | 1 | 1.030 | 145.751 | 148.684 | 164.520 | 229 | 2117.20 | 837.62 |
| H | 1 | 1.028 | 145.649 | 148.821 | 165.005 | 232 | 2119.85 | 842.30 |
| H | 1 | 1.029 | 149.378 | 151.952 | 166.807 | 233 | 2180.17 | 859.66 |
| H | 1 | 1.029 | 145.605 | 148.572 | 164.503 | 229 | 2115.06 | 837.47 |
| N | 1 | 1.031 | 45.556 | 58.342 | 89.965 | 365 | 50.43 | 15.99 |
| N | 1 | 2.126 | 44.879 | 55.259 | 86.370 | 201 | 42.48 | 11.36 |
| N | 1 | 2.020 | 46.287 | 56.585 | 87.180 | 220 | 45.90 | 12.40 |
| N | 1 | 2.091 | 46.940 | 56.699 | 87.201 | 220 | 46.19 | 12.43 |
| N | 1 | 1.026 | 45.380 | 57.995 | 89.768 | 364 | 49.53 | 15.74 |
| N | 1 | 2.011 | 47.774 | 57.606 | 87.770 | 234 | 48.53 | 13.16 |
| N | 1 | 2.106 | 46.520 | 56.460 | 87.074 | 217 | 45.58 | 12.27 |
| N | 1 | 1.030 | 45.227 | 58.017 | 89.758 | 361 | 49.59 | 15.73 |
| N | 1 | 2.050 | 47.453 | 57.481 | 87.734 | 233 | 48.21 | 13.12 |
| N | 1 | 1.028 | 47.589 | 59.773 | 90.809 | 388 | 54.12 | 17.08 |
| N | 1 | 2.126 | 45.231 | 55.456 | 86.491 | 203 | 42.99 | 11.52 |
| N | 1 | 2.052 | 47.782 | 57.602 | 87.784 | 234 | 48.52 | 13.18 |
| N | 1 | 2.043 | 46.237 | 56.381 | 87.031 | 216 | 45.37 | 12.21 |
| N | 1 | 1.029 | 45.777 | 58.245 | 89.916 | 365 | 50.18 | 15.93 |
| N | 1 | 2.050 | 47.510 | 57.384 | 87.652 | 231 | 47.96 | 13.01 |
| N | 1 | 2.132 | 44.555 | 55.024 | 86.235 | 197 | 41.88 | 11.19 |
| N | 1 | 1.029 | 45.842 | 58.374 | 89.966 | 366 | 50.51 | 15.99 |
| N | 1 | 2.011 | 46.794 | 56.976 | 87.418 | 226 | 46.91 | 12.71 |
| Mn | 1 | 2.056 | 18.486 | 42.374 | 79.414 | 164 | 2.49 | 0.64 |
| Mn | 1 | 2.081 | 15.983 | 41.839 | 79.144 | 140 | 2.12 | 0.55 |
| Mn | 1 | 2.072 | 15.231 | 41.783 | 79.122 | 138 | 2.08 | 0.54 |
| Mn | 1 | 2.043 | 16.562 | 41.765 | 79.099 | 136 | 2.07 | 0.53 |
| Mn | 1 | 2.052 | 18.391 | 42.356 | 79.406 | 163 | 2.47 | 0.64 |
| Mn | 1 | 2.057 | 18.428 | 42.378 | 79.419 | 164 | 2.49 | 0.64 |
| Sn | 1 | 2.809 | 7.314 | 39.331 | 77.834 | 52 | 0.18 | 0.04 |
| Sn | 1 | 2.160 | 8.065 | 39.557 | 77.954 | 75 | 0.25 | 0.06 |
| Sn | 1 | 2.127 | 14.342 | 41.059 | 78.730 | 223 | 0.74 | 0.19 |
| Sn | 1 | 2.011 | 16.700 | 42.213 | 79.364 | 347 | 1.11 | 0.29 |
| Sn | 1 | 2.873 | 6.818 | 39.264 | 77.800 | 46 | 0.16 | 0.04 |
| Sn | 1 | 2.171 | 11.519 | 40.543 | 78.472 | 175 | 0.57 | 0.15 |
| Sn | 1 | 2.263 | 7.615 | 39.388 | 77.864 | 58 | 0.20 | 0.05 |
| Sn | 1 | 2.125 | 14.220 | 41.028 | 78.714 | 220 | 0.73 | 0.19 |
| Sn | 1 | 2.011 | 16.816 | 42.251 | 79.386 | 351 | 1.12 | 0.30 |
| Sn | 1 | 2.803 | 7.660 | 39.454 | 77.896 | 64 | 0.22 | 0.05 |
| Sn | 1 | 2.158 | 8.912 | 39.674 | 78.013 | 87 | 0.29 | 0.07 |
| Sn | 1 | 2.020 | 16.611 | 42.177 | 79.345 | 343 | 1.10 | 0.29 |
| Sn | 1 | 2.810 | 7.667 | 39.381 | 77.860 | 57 | 0.19 | 0.05 |
| Sn | 1 | 2.076 | 14.283 | 41.482 | 78.974 | 272 | 0.87 | 0.23 |
| Sn | 1 | 2.278 | 7.784 | 39.398 | 77.869 | 59 | 0.20 | 0.05 |
| Sn | 1 | 2.126 | 14.589 | 41.166 | 78.787 | 234 | 0.77 | 0.20 |
| Sn | 1 | 2.816 | 7.956 | 39.418 | 77.878 | 61 | 0.21 | 0.05 |
| Sn | 1 | 2.174 | 11.475 | 40.536 | 78.468 | 174 | 0.57 | 0.15 |
| Sn | 1 | 2.170 | 8.150 | 39.553 | 77.951 | 75 | 0.25 | 0.06 |
| Sn | 1 | 2.082 | 14.458 | 41.138 | 78.773 | 232 | 0.76 | 0.20 |
| Sn | 1 | 2.851 | 7.718 | 39.423 | 77.880 | 61 | 0.21 | 0.05 |
| Sn | 1 | 2.172 | 11.889 | 40.651 | 78.529 | 186 | 0.61 | 0.16 |
| Sn | 1 | 2.265 | 7.973 | 39.439 | 77.890 | 63 | 0.21 | 0.05 |
| Sn | 1 | 2.095 | 14.601 | 41.212 | 78.814 | 240 | 0.79 | 0.20 |

### Limits

As a test, six supercells were drawn from the harmonic phonons' own distribution of displacements, with zero-point motion. This is the rms force that the harmonic constants miss in them, as a share of the whole, at the first of 100, 300 and 600 K where it passes 40%. The test's supercell is smaller than the phonons', and has harmonic constants of its own. A large share need not shift an element's mean frequency much.

| T (K) | All atoms of F3-3 | H | N | Mn | Sn |
| --- | --- | --- | --- | --- | --- |
| 100 | 39% | 44% | 39% | 21% | 20% |
| 600 | 45% | 53% | 46% | 32% | 36% |

The motion is harmonic, so the peaks are symmetric. These values have no error bar of their own. With the force constants interpolated between the supercell's own wave vectors, F3-3 has imaginary modes down to 1.20i THz, which are left out of any sum that meets them. At q = (−1/3, −1/6, 1/3) in the conventional cell's reciprocal axes, interpolation gives 1.20i THz, and a supercell that holds that wave vector gives 1.20i THz. So the structure may distort when cold, and values that hang on the lowest modes are unsure. The potential has no spins, so magnetic order, its heat capacity and its coupling to the lattice are left out. In F3-3 45% of the rms force at 600 K isn't harmonic, so its values at that temperature and above are rough. For H in F3-3 44% of the rms force isn't harmonic at 100 K, so that element's motion is rough from there. No separate long-range electric term is added to the phonons, so the splitting of longitudinal from transverse optical modes is missing at Γ and rough near it. A shell ends at the widest gap in its distances that begins within 1.35 times the shortest. For loose contacts a small change of structure can move that end far, so their counts and means can't be compared between polymorphs. The Mn–H contacts stop at 3.202 Å, and the next is at 4.121 Å. Hydrogen's ln β is rough, since it is first order in a mass that doubles.

## Optical properties of MnSn4HN3 in polymorph F3-3

It is one ordered structure, in space group P1.

#### Set-up

The cell has 54 atoms, and these vectors in Å, which fix the axes x, y and z and all fractional coordinates: a₁ = (6.7939, 0.0000, 0.0000); a₂ = (-1.7846, 8.6680, 0.0000); a₃ = (-1.9364, -2.8566, 16.3625). The ground state is that of r²SCAN+rVV10 in VASP, at 600 eV on a 5×4×2 mesh, with 522 valence electrons. A Hubbard U − J of 2.4 eV on the d shell of Mn is added, as calculated in VASP for this composition, chosen within the range tried to match HSE06's moment, and the structure is kept as it was relaxed, without a U and with the relaxation's own spins. That relaxation ended with no gap. The spins are in the lowest collinear order that was found for a cell of 54 atoms, with opposed sublattices.

```
       N       E                     dE             d eps       ncg     rms          rms(c)
DAV:   1     0.157683500423E+05    0.15768E+05   -0.10238E+05 39030   0.118E+04
DAV:   2     0.740432374025E+04   -0.83640E+04   -0.72671E+04 36450   0.279E+03
DAV:   3     0.212018848600E+04   -0.52841E+04   -0.50284E+04 42900   0.107E+03
DAV:   4    -0.533971139998E+02   -0.21736E+04   -0.20872E+04 53280   0.981E+02
DAV:   5    -0.743520880864E+03   -0.69012E+03   -0.63443E+03 54300   0.668E+02
DAV:   6    -0.959181653602E+03   -0.21566E+03   -0.20265E+03 55440   0.362E+02    0.735E+01
DAV:   7    -0.837950948847E+03    0.12123E+03   -0.61076E+02 51420   0.278E+02    0.356E+01
DAV:   8    -0.855819151730E+03   -0.17868E+02   -0.23970E+02 55440   0.114E+02    0.322E+01
DAV:   9    -0.854702797474E+03    0.11164E+01   -0.11287E+02 55350   0.103E+02    0.160E+01
DAV:  10    -0.858567767050E+03   -0.38650E+01   -0.37931E+01 55440   0.537E+01    0.161E+01
DAV:  11    -0.859559153304E+03   -0.99139E+00   -0.80360E+00 55440   0.256E+01    0.195E+01
DAV:  12    -0.860000824693E+03   -0.44167E+00   -0.40129E+00 54780   0.240E+01    0.921E+00
DAV:  13    -0.859340720187E+03    0.66010E+00   -0.16262E+00 55425   0.118E+01    0.767E+00
DAV:  14    -0.859264564787E+03    0.76155E-01   -0.68257E-01 55440   0.534E+00    0.597E+00
DAV:  15    -0.859175801026E+03    0.88764E-01   -0.23902E-01 55425   0.379E+00    0.457E+00
DAV:  16    -0.859127847364E+03    0.47954E-01   -0.18851E-01 55275   0.379E+00    0.303E+00
DAV:  17    -0.859092762776E+03    0.35085E-01   -0.15748E-01 52935   0.329E+00    0.129E+00
DAV:  18    -0.859091693144E+03    0.10696E-02   -0.66915E-02 54210   0.217E+00    0.584E-01
DAV:  19    -0.859092697371E+03   -0.10042E-02   -0.19717E-02 55365   0.978E-01    0.360E-01
DAV:  20    -0.859092868076E+03   -0.17071E-03   -0.80070E-03 54060   0.746E-01    0.119E-01
DAV:  21    -0.859093073132E+03   -0.20506E-03   -0.37668E-03 52380   0.445E-01    0.560E-02
DAV:  22    -0.859093297121E+03   -0.22399E-03   -0.12649E-03 41985   0.298E-01    0.383E-02
DAV:  23    -0.859093357986E+03   -0.60865E-04   -0.39370E-04 36075   0.155E-01    0.415E-02
DAV:  24    -0.859093405718E+03   -0.47731E-04   -0.11974E-04 28305   0.118E-01    0.196E-02
DAV:  25    -0.859093432477E+03   -0.26759E-04   -0.37143E-05 23865   0.594E-02    0.780E-03
DAV:  26    -0.859093437813E+03   -0.53357E-05   -0.18646E-05 22860   0.571E-02
   1 F= -.85909344E+03 E0= -.85907412E+03  d E =-.386413E-01  mag=     0.2072
```

Its density was then held while many empty bands were found on other meshes. ε₂ is the sum of the squared dipoles of all the vertical transitions at each energy, broadened by Gaussians of 0.2 eV, and ε₁ follows from it by the Kramers–Kronig relation. This treats electrons and holes as independent, so it has no excitons, no local fields and no transitions that need a phonon. These are the optical run's main settings.

```
ENCUT = 600
NBANDS = 532
ISMEAR = 0
SIGMA = 0.2
ISPIN = 2
LDAU = True
LDAUL = -1 -1 2 -1
LDAUU = 0.0 0.0 2.4 0.0
METAGGA = R2SCAN
LUSE_VDW = True
BPARAM = 11.95
CPARAM = 0.0093
ICHARG = 11
LOPTICS = True
OMEGAMAX = 120
NEDOS = 12001
CSHIFT = 0.01
```

#### Convergence

Bands cross the Fermi level, so there is no gap, and the free electrons screen light with a plasma energy ωp, which their velocities at the Fermi level set. A run is complete up to its top band's lowest level, measured from the Fermi level, and VASP rounds the number of bands up to suit its processors.

On the 2×2×2 mesh VASP gives this tensor of ωp², in eV²:

```
 plasma frequency squared (from intraband transitions)
       0.000      -0.000      -0.000
      -0.000       0.000      -0.000
      -0.000      -0.000       0.000
```

On the 3×2×2 mesh VASP gives this tensor of ωp², in eV²:

```
 plasma frequency squared (from intraband transitions)
       5.960      -1.545       0.039
      -1.545       9.556       0.024
       0.039       0.024       0.155
```

On the 3×3×2 mesh VASP gives this tensor of ωp², in eV²:

```
 plasma frequency squared (from intraband transitions)
      21.700       6.994       0.129
       6.994      21.385      -0.145
       0.129      -0.145       0.214
```

| Mesh | Distinct points | Bands | Complete to (eV) | ωp² along x (eV²) | Along y | Along z |
| --- | --- | --- | --- | --- | --- | --- |
| 2×2×2 | 8 | 540 | 20.85 | 0.00 | 0.00 | 0.00 |
| 3×2×2 | 8 | 540 | 20.79 | 5.96 | 9.56 | 0.15 |
| 3×3×2 | 10 | 540 | 20.75 | 21.70 | 21.39 | 0.21 |

A metal's sums are rough, so the meshes are averaged. Symmetry cancels the velocity at every point of the 2×2×2 mesh, so its ωp² is left out of the mean, and it takes the others'. The free electrons add −ωp² / (ω (ω + iγ)) to the tensor, with an assumed damping γ of 0.1 eV. VASP's mean ωp² is 9.828 eV², whose root is 3.14 eV. That is rough, and its filling is smeared by 0.2 eV. The calculation of the carriers, which interpolates the bands to a far denser mesh, gave principal plasma energies of 0.629, 3.167 and 3.732 eV. Those are used from here on, along their own axes: 0.629 eV along (0.00, 0.01, 1.00), 3.167 eV along (0.87, -0.49, 0.00) and 3.732 eV along (0.49, 0.87, 0.00).

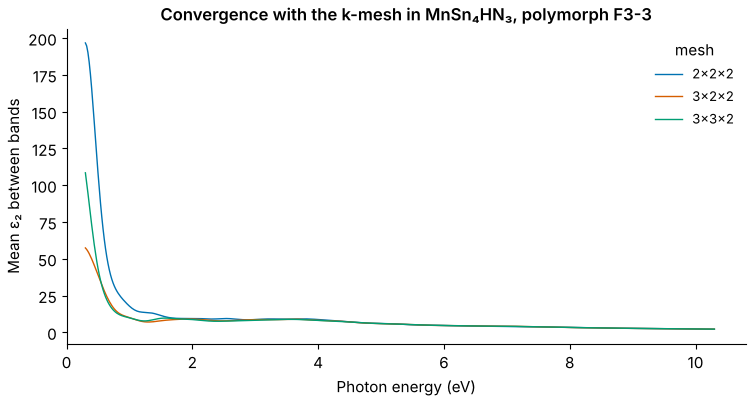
The mean ε₂ of transitions between bands on each k-mesh, as calculated, with no shift and no further smoothing.

#### The spectrum

 These are rows of VASP's imaginary part, every 0.1 eV and then every 0.5, on the 3×3×2 mesh, which has only the transitions between bands.

```
  frequency dependent IMAGINARY DIELECTRIC FUNCTION (independent particle, no local field effects) density-density
     E(ev)      X         Y         Z
    0.100000  196.731913   64.997659    2.472268
    0.200000  259.616480  109.144851    4.281646
    0.300000  198.251787  122.005269    5.188850
    0.400000  105.475717  107.872272    5.616358
    0.500000   43.761666   80.853665    6.141167
    0.600000   18.059948   54.021997    7.139379
    0.700000   10.225246   33.390476    8.883585
    0.800000    7.896348   20.065854   11.115988
    0.900000    7.114435   13.388149   12.516739
    1.000000    6.801446   10.958406   11.771768
    1.100000    6.552204   10.006767    9.408785
    1.200000    6.465325    9.865145    7.141240
    1.300000    6.818681   11.167059    5.824641
    1.400000    7.734537   13.385172    5.234881
    1.500000    9.018538   14.604443    4.977893
    1.600000   10.133468   13.850465    4.971625
    1.700000   10.659057   12.202369    5.280442
    1.800000   10.692621   10.913051    5.765545
    1.900000   10.487998   10.143600    6.160811
    2.000000   10.116027    9.569756    6.353131
    2.100000    9.498056    8.974035    6.440229
    2.200000    8.650863    8.404310    6.609796
    2.300000    7.847270    7.998038    6.954786
    2.400000    7.367485    7.739705    7.426711
    2.500000    7.212575    7.528292    7.961926
    2.600000    7.166580    7.336800    8.548256
    2.700000    7.049312    7.237856    9.179929
    2.800000    6.838164    7.275045    9.812937
    2.900000    6.616471    7.375622   10.407810
    3.000000    6.455625    7.353643   11.017852
    3.100000    6.377670    7.077179   11.733038
    3.200000    6.369914    6.665542   12.547867
    3.300000    6.327842    6.311200   13.382565
    3.400000    6.115579    6.045065   14.186999
    3.500000    5.773447    5.826828   14.888386
    3.600000    5.486354    5.665106   15.283040
    3.700000    5.335351    5.551276   15.236197
    3.800000    5.235963    5.412420   14.936722
    3.900000    5.102286    5.205482   14.655040
    4.000000    4.953947    4.968516   14.374448
    4.100000    4.858978    4.766201   13.982437
    4.200000    4.835324    4.627026   13.550482
    4.300000    4.841353    4.529493   13.106380
    4.400000    4.835155    4.458746   12.533472
    4.500000    4.796821    4.439228   11.818914
    4.600000    4.721252    4.483197   11.053111
    4.700000    4.634716    4.560064   10.292386
    4.800000    4.601464    4.636148    9.562302
    4.900000    4.665394    4.708054    8.895485
    5.000000    4.781275    4.780725    8.315602
    5.100000    4.848664    4.836606    7.821370
    5.200000    4.824288    4.849401    7.410508
    5.300000    4.753823    4.815062    7.057856
    5.400000    4.682697    4.757389    6.713058
    5.500000    4.619586    4.705005    6.357782
    5.600000    4.566842    4.667674    6.009951
    5.700000    4.516456    4.638225    5.684591
    5.800000    4.470783    4.611830    5.388471
    5.900000    4.450813    4.589304    5.134913
    6.000000    4.456457    4.563911    4.923923
    6.100000    4.466803    4.523483    4.736006
    6.200000    4.471714    4.468559    4.564379
    6.300000    4.473506    4.414729    4.407252
    6.400000    4.468529    4.370015    4.249418
    6.500000    4.459315    4.329608    4.096521
    6.600000    4.463560    4.291894    3.981030
    6.700000    4.477805    4.258938    3.910274
    6.800000    4.480752    4.234095    3.854914
    6.900000    4.476368    4.215219    3.794091
    7.000000    4.475607    4.173978    3.730554
    7.100000    4.463091    4.081079    3.666408
    7.200000    4.411613    3.948894    3.603832
    7.300000    4.305822    3.816745    3.565531
    7.400000    4.156004    3.712811    3.567909
    7.500000    3.995047    3.634822    3.580270
    7.600000    3.845536    3.562883    3.553895
    7.700000    3.703841    3.486952    3.478765
    7.800000    3.566751    3.410287    3.385211
    7.900000    3.445478    3.336285    3.305855
    8.000000    3.348684    3.266247    3.250253
    8.100000    3.278485    3.205822    3.206539
    8.200000    3.228822    3.154104    3.154384
    8.300000    3.172082    3.090102    3.081811
    8.400000    3.082154    2.998712    2.997904
    8.500000    2.977896    2.901737    2.918255
    8.600000    2.904563    2.831018    2.848740
    8.700000    2.870842    2.789953    2.789486
    8.800000    2.845876    2.760615    2.735942
    8.900000    2.812995    2.727553    2.677195
    9.000000    2.781078    2.690480    2.604528
    9.100000    2.752093    2.658554    2.522242
    9.200000    2.721957    2.633625    2.442053
    9.300000    2.695208    2.609428    2.366413
    9.400000    2.671023    2.585253    2.288884
    9.500000    2.639851    2.565260    2.211244
    9.600000    2.599632    2.548472    2.148580
    9.700000    2.557152    2.528495    2.110403
    9.800000    2.516094    2.502919    2.085938
    9.900000    2.472522    2.479551    2.058675
   10.000000    2.421383    2.462017    2.025823
   10.100000    2.361992    2.435785    1.993455
   10.200000    2.299644    2.387075    1.964583
   10.300000    2.244016    2.323907    1.934382
   10.500000    2.145775    2.208456    1.842136
   11.000000    1.879674    1.947700    1.619930
   11.500000    1.659992    1.710040    1.402750
   12.000000    1.524970    1.573472    1.220434
   12.500000    1.381514    1.404544    1.086415
   13.000000    1.131922    1.256628    0.988795
   13.500000    0.995289    1.089313    0.979168
   14.000000    0.860528    0.905997    0.957607
   14.500000    0.731889    0.765168    0.884307
   15.000000    0.645149    0.673913    0.806543
   15.500000    0.574841    0.604891    0.744319
   16.000000    0.512193    0.535593    0.657515
   16.500000    0.486414    0.483210    0.536724
   17.000000    0.466186    0.444084    0.488963
   17.500000    0.420683    0.412233    0.455041
   18.000000    0.381034    0.384984    0.421041
   18.500000    0.353546    0.349388    0.389804
   19.000000    0.338405    0.330000    0.365460
   19.500000    0.309649    0.312867    0.337787
   20.000000    0.288568    0.291550    0.316540
   20.500000    0.273349    0.274856    0.314081
```

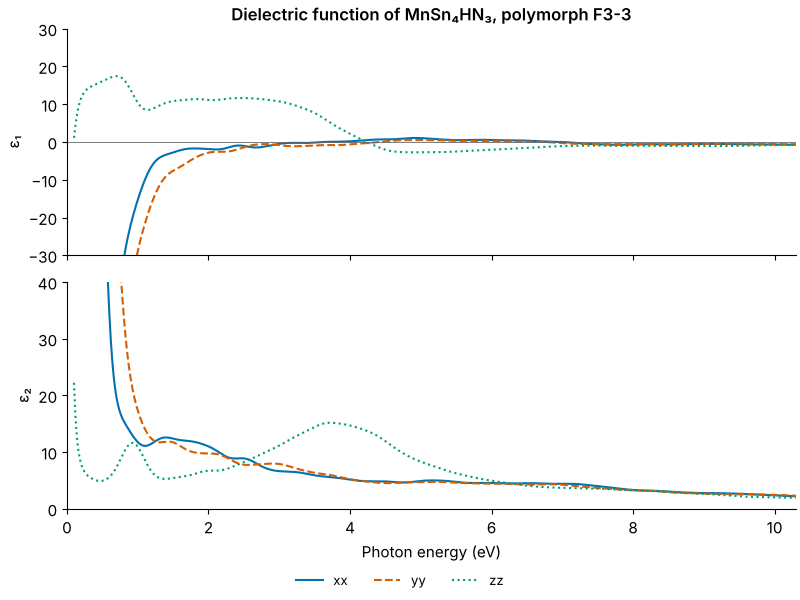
The real (top) and imaginary (bottom) diagonal parts of the dielectric tensor from independent transitions in r²SCAN+rVV10+U, with the free electrons' term. It is drawn from 0.1 eV, with the scales cut.

The table gives the tensor that results, in the axes above, each value as a mean over 0.02 eV. The complex index is n + ik = √ε, the absorption coefficient is α = 4πk/λ, and the reflectance face on is |(√ε − 1)/(√ε + 1)|². In the table n, k and α are those of the mean of the tensor's diagonal, and R is the mean over its three principal polarisations.

| Energy (eV) | ε₁ xx | ε₁ yy | ε₁ zz | ε₂ xx | ε₂ yy | ε₂ zz | n | k | α (1/µm) | R (%) |
| --- | --- | --- | --- | --- | --- | --- | --- | --- | --- | --- |
| 0.2 | -86.16 | -111.26 | 11.58 | 333.73 | 249.98 | 7.90 | 8.508 | 11.590 | 23.49 | 70.2 |
| 0.3 | -100.49 | -40.53 | 14.22 | 244.17 | 193.73 | 5.78 | 7.468 | 9.902 | 30.11 | 68.9 |
| 0.4 | -123.28 | -48.83 | 15.18 | 152.21 | 167.02 | 5.06 | 5.821 | 9.284 | 37.64 | 69.5 |
| 0.5 | -107.97 | -67.18 | 16.03 | 75.37 | 129.65 | 4.93 | 4.170 | 8.392 | 42.53 | 70.6 |
| 0.6 | -74.83 | -72.82 | 16.92 | 34.20 | 89.08 | 5.60 | 2.968 | 7.238 | 44.01 | 71.7 |
| 0.7 | -47.54 | -65.60 | 17.43 | 19.65 | 56.06 | 7.32 | 2.273 | 6.088 | 43.20 | 72.0 |
| 0.8 | -31.35 | -52.20 | 16.57 | 15.54 | 34.49 | 9.81 | 1.951 | 5.112 | 41.45 | 71.2 |
| 0.9 | -21.99 | -38.93 | 13.77 | 13.44 | 23.01 | 11.54 | 1.832 | 4.367 | 39.84 | 69.3 |
| 1.0 | -15.36 | -28.95 | 10.41 | 11.77 | 17.38 | 10.94 | 1.761 | 3.795 | 38.46 | 65.9 |
| 1.1 | -10.08 | -21.73 | 8.62 | 11.10 | 14.13 | 8.63 | 1.725 | 3.271 | 36.47 | 60.7 |
| 1.2 | -6.33 | -16.06 | 8.71 | 11.52 | 12.30 | 6.52 | 1.807 | 2.797 | 34.02 | 55.2 |
| 1.3 | -4.28 | -11.78 | 9.57 | 12.28 | 11.73 | 5.47 | 1.987 | 2.472 | 32.58 | 51.5 |
| 1.4 | -3.38 | -9.08 | 10.37 | 12.58 | 11.82 | 5.26 | 2.147 | 2.303 | 32.68 | 49.3 |
| 1.5 | -2.79 | -7.63 | 10.82 | 12.38 | 11.72 | 5.43 | 2.233 | 2.203 | 33.50 | 48.1 |
| 1.6 | -2.20 | -6.60 | 11.02 | 12.12 | 11.09 | 5.62 | 2.278 | 2.109 | 34.20 | 47.0 |
| 1.7 | -1.81 | -5.44 | 11.20 | 11.98 | 10.36 | 5.81 | 2.323 | 2.020 | 34.80 | 45.9 |
| 1.8 | -1.72 | -4.29 | 11.35 | 11.80 | 9.94 | 6.12 | 2.371 | 1.959 | 35.74 | 44.9 |
| 1.9 | -1.77 | -3.40 | 11.30 | 11.47 | 9.79 | 6.51 | 2.400 | 1.928 | 37.12 | 44.0 |
| 2.0 | -1.88 | -2.83 | 11.11 | 11.00 | 9.76 | 6.70 | 2.401 | 1.906 | 38.63 | 43.4 |
| 2.1 | -1.99 | -2.61 | 11.09 | 10.35 | 9.68 | 6.72 | 2.381 | 1.873 | 39.86 | 43.0 |
| 2.2 | -1.84 | -2.60 | 11.29 | 9.55 | 9.35 | 6.84 | 2.363 | 1.816 | 40.49 | 42.6 |
| 2.3 | -1.36 | -2.47 | 11.52 | 8.98 | 8.73 | 7.20 | 2.372 | 1.750 | 40.80 | 41.8 |
| 2.4 | -0.96 | -2.02 | 11.62 | 8.87 | 8.10 | 7.70 | 2.407 | 1.708 | 41.55 | 40.9 |
| 2.5 | -1.04 | -1.41 | 11.62 | 8.89 | 7.77 | 8.23 | 2.439 | 1.700 | 43.09 | 40.4 |
| 2.6 | -1.36 | -0.91 | 11.56 | 8.52 | 7.75 | 8.78 | 2.449 | 1.704 | 44.91 | 40.1 |
| 2.7 | -1.44 | -0.65 | 11.43 | 7.83 | 7.84 | 9.35 | 2.451 | 1.702 | 46.56 | 39.9 |
| 2.8 | -1.20 | -0.56 | 11.23 | 7.21 | 7.92 | 9.93 | 2.459 | 1.699 | 48.22 | 39.4 |
| 2.9 | -0.83 | -0.63 | 11.00 | 6.82 | 7.97 | 10.52 | 2.469 | 1.708 | 50.20 | 39.1 |
| 3.0 | -0.50 | -0.84 | 10.73 | 6.63 | 7.90 | 11.15 | 2.474 | 1.729 | 52.59 | 38.9 |
| 3.1 | -0.29 | -1.06 | 10.36 | 6.57 | 7.63 | 11.84 | 2.469 | 1.758 | 55.22 | 39.0 |
| 3.2 | -0.23 | -1.14 | 9.84 | 6.51 | 7.25 | 12.55 | 2.453 | 1.787 | 57.96 | 39.0 |
| 3.3 | -0.26 | -1.11 | 9.20 | 6.36 | 6.89 | 13.19 | 2.430 | 1.814 | 60.67 | 38.9 |
| 3.4 | -0.25 | -1.03 | 8.50 | 6.13 | 6.59 | 13.79 | 2.405 | 1.837 | 63.32 | 38.7 |
| 3.5 | -0.15 | -0.93 | 7.67 | 5.89 | 6.35 | 14.41 | 2.381 | 1.865 | 66.16 | 38.4 |
| 3.6 | -0.03 | -0.85 | 6.58 | 5.73 | 6.16 | 14.95 | 2.350 | 1.903 | 69.45 | 38.2 |
| 3.7 | 0.04 | -0.84 | 5.34 | 5.62 | 5.99 | 15.17 | 2.299 | 1.942 | 72.83 | 38.1 |
| 3.8 | 0.07 | -0.85 | 4.18 | 5.49 | 5.74 | 15.12 | 2.235 | 1.965 | 75.70 | 38.0 |
| 3.9 | 0.10 | -0.77 | 3.14 | 5.32 | 5.45 | 14.94 | 2.171 | 1.974 | 78.01 | 37.7 |
| 4.0 | 0.17 | -0.63 | 2.15 | 5.13 | 5.21 | 14.69 | 2.113 | 1.975 | 80.06 | 37.1 |
| 4.1 | 0.31 | -0.49 | 1.22 | 4.96 | 5.03 | 14.34 | 2.057 | 1.972 | 81.93 | 36.6 |
| 4.2 | 0.47 | -0.36 | 0.34 | 4.87 | 4.87 | 13.93 | 2.005 | 1.967 | 83.75 | 36.1 |
| 4.3 | 0.59 | -0.21 | -0.53 | 4.84 | 4.71 | 13.43 | 1.951 | 1.963 | 85.57 | 35.7 |
| 4.4 | 0.66 | -0.03 | -1.37 | 4.84 | 4.59 | 12.77 | 1.892 | 1.956 | 87.21 | 35.4 |
| 4.5 | 0.68 | 0.16 | -2.04 | 4.82 | 4.53 | 11.92 | 1.830 | 1.936 | 88.31 | 35.1 |
| 4.6 | 0.71 | 0.33 | -2.46 | 4.74 | 4.54 | 11.01 | 1.776 | 1.904 | 88.78 | 34.7 |
| 4.7 | 0.81 | 0.44 | -2.67 | 4.65 | 4.59 | 10.17 | 1.734 | 1.866 | 88.87 | 34.3 |
| 4.8 | 0.95 | 0.49 | -2.74 | 4.65 | 4.64 | 9.44 | 1.707 | 1.829 | 89.00 | 34.0 |
| 4.9 | 1.05 | 0.51 | -2.74 | 4.76 | 4.67 | 8.82 | 1.689 | 1.801 | 89.47 | 33.9 |
| 5.0 | 1.03 | 0.52 | -2.71 | 4.91 | 4.70 | 8.30 | 1.673 | 1.785 | 90.45 | 34.0 |
| 5.1 | 0.92 | 0.50 | -2.70 | 4.99 | 4.73 | 7.86 | 1.650 | 1.775 | 91.76 | 34.1 |
| 5.2 | 0.78 | 0.45 | -2.70 | 4.99 | 4.74 | 7.44 | 1.621 | 1.765 | 93.03 | 34.3 |
| 5.3 | 0.66 | 0.38 | -2.68 | 4.95 | 4.73 | 7.01 | 1.589 | 1.752 | 94.10 | 34.3 |
| 5.4 | 0.55 | 0.32 | -2.62 | 4.87 | 4.67 | 6.61 | 1.554 | 1.732 | 94.80 | 34.3 |
| 5.5 | 0.48 | 0.29 | -2.53 | 4.73 | 4.59 | 6.25 | 1.523 | 1.704 | 95.01 | 33.9 |
| 5.6 | 0.50 | 0.30 | -2.44 | 4.61 | 4.54 | 5.94 | 1.502 | 1.674 | 95.02 | 33.5 |
| 5.7 | 0.55 | 0.29 | -2.35 | 4.55 | 4.50 | 5.66 | 1.488 | 1.648 | 95.21 | 33.1 |
| 5.8 | 0.58 | 0.28 | -2.26 | 4.55 | 4.47 | 5.39 | 1.476 | 1.627 | 95.63 | 32.9 |
| 5.9 | 0.56 | 0.27 | -2.15 | 4.56 | 4.44 | 5.15 | 1.466 | 1.609 | 96.23 | 32.7 |
| 6.0 | 0.52 | 0.25 | -2.05 | 4.56 | 4.42 | 4.95 | 1.455 | 1.595 | 97.00 | 32.5 |
| 6.1 | 0.47 | 0.22 | -1.96 | 4.53 | 4.41 | 4.76 | 1.442 | 1.583 | 97.84 | 32.4 |
| 6.2 | 0.44 | 0.18 | -1.88 | 4.49 | 4.38 | 4.58 | 1.429 | 1.569 | 98.60 | 32.2 |
| 6.3 | 0.43 | 0.14 | -1.80 | 4.47 | 4.35 | 4.40 | 1.417 | 1.555 | 99.26 | 32.0 |
| 6.4 | 0.40 | 0.11 | -1.70 | 4.48 | 4.30 | 4.23 | 1.407 | 1.541 | 99.98 | 31.8 |
| 6.5 | 0.35 | 0.10 | -1.60 | 4.50 | 4.27 | 4.08 | 1.400 | 1.530 | 100.82 | 31.6 |
| 6.6 | 0.26 | 0.09 | -1.48 | 4.50 | 4.27 | 3.95 | 1.393 | 1.522 | 101.84 | 31.5 |
| 6.7 | 0.17 | 0.04 | -1.36 | 4.47 | 4.29 | 3.85 | 1.385 | 1.517 | 103.05 | 31.4 |
| 6.8 | 0.10 | -0.04 | -1.26 | 4.42 | 4.31 | 3.78 | 1.376 | 1.515 | 104.39 | 31.3 |
| 6.9 | 0.06 | -0.17 | -1.17 | 4.39 | 4.30 | 3.73 | 1.367 | 1.515 | 105.92 | 31.3 |
| 7.0 | -0.01 | -0.31 | -1.10 | 4.40 | 4.24 | 3.69 | 1.353 | 1.518 | 107.68 | 31.4 |
| 7.1 | -0.12 | -0.43 | -1.05 | 4.40 | 4.13 | 3.66 | 1.335 | 1.521 | 109.46 | 31.6 |
| 7.2 | -0.28 | -0.49 | -1.01 | 4.36 | 3.99 | 3.62 | 1.312 | 1.521 | 111.02 | 31.8 |
| 7.3 | -0.43 | -0.53 | -0.98 | 4.26 | 3.87 | 3.58 | 1.287 | 1.517 | 112.23 | 31.8 |
| 7.4 | -0.54 | -0.55 | -0.95 | 4.13 | 3.77 | 3.56 | 1.265 | 1.510 | 113.23 | 31.8 |
| 7.5 | -0.61 | -0.57 | -0.95 | 3.99 | 3.67 | 3.55 | 1.243 | 1.503 | 114.23 | 31.9 |
| 7.6 | -0.67 | -0.59 | -0.98 | 3.86 | 3.57 | 3.51 | 1.220 | 1.495 | 115.19 | 31.9 |
| 7.7 | -0.72 | -0.60 | -1.01 | 3.72 | 3.47 | 3.45 | 1.194 | 1.484 | 115.81 | 32.0 |
| 7.8 | -0.73 | -0.59 | -1.02 | 3.56 | 3.37 | 3.37 | 1.171 | 1.466 | 115.93 | 31.8 |
| 7.9 | -0.72 | -0.56 | -1.00 | 3.42 | 3.30 | 3.30 | 1.155 | 1.447 | 115.84 | 31.5 |
| 8.0 | -0.68 | -0.54 | -0.98 | 3.31 | 3.25 | 3.25 | 1.144 | 1.430 | 115.91 | 31.1 |
| 8.1 | -0.62 | -0.54 | -0.99 | 3.23 | 3.22 | 3.22 | 1.137 | 1.418 | 116.40 | 30.9 |
| 8.2 | -0.59 | -0.57 | -1.01 | 3.19 | 3.19 | 3.17 | 1.128 | 1.413 | 117.40 | 30.9 |
| 8.3 | -0.60 | -0.62 | -1.04 | 3.17 | 3.13 | 3.11 | 1.112 | 1.410 | 118.61 | 31.1 |
| 8.4 | -0.63 | -0.65 | -1.06 | 3.10 | 3.03 | 3.03 | 1.089 | 1.402 | 119.36 | 31.2 |
| 8.5 | -0.64 | -0.64 | -1.05 | 3.01 | 2.92 | 2.95 | 1.069 | 1.386 | 119.39 | 31.1 |
| 8.6 | -0.61 | -0.60 | -1.05 | 2.93 | 2.83 | 2.89 | 1.055 | 1.368 | 119.21 | 30.8 |
| 8.7 | -0.59 | -0.57 | -1.06 | 2.88 | 2.78 | 2.83 | 1.045 | 1.353 | 119.29 | 30.5 |
| 8.8 | -0.57 | -0.54 | -1.06 | 2.83 | 2.74 | 2.76 | 1.036 | 1.340 | 119.51 | 30.3 |
| 8.9 | -0.54 | -0.52 | -1.06 | 2.78 | 2.70 | 2.70 | 1.027 | 1.328 | 119.75 | 30.1 |
| 9.0 | -0.52 | -0.50 | -1.07 | 2.76 | 2.66 | 2.64 | 1.020 | 1.317 | 120.18 | 30.0 |
| 9.1 | -0.51 | -0.49 | -1.09 | 2.75 | 2.63 | 2.57 | 1.011 | 1.310 | 120.87 | 30.0 |
| 9.2 | -0.52 | -0.48 | -1.10 | 2.74 | 2.61 | 2.47 | 1.000 | 1.303 | 121.53 | 30.0 |
| 9.3 | -0.54 | -0.47 | -1.09 | 2.72 | 2.57 | 2.37 | 0.988 | 1.294 | 121.99 | 30.1 |
| 9.4 | -0.58 | -0.45 | -1.06 | 2.70 | 2.55 | 2.28 | 0.977 | 1.284 | 122.33 | 30.0 |
| 9.5 | -0.61 | -0.44 | -1.01 | 2.65 | 2.55 | 2.20 | 0.967 | 1.274 | 122.67 | 29.9 |
| 9.6 | -0.64 | -0.45 | -0.96 | 2.60 | 2.55 | 2.13 | 0.959 | 1.265 | 123.11 | 29.8 |
| 9.7 | -0.65 | -0.48 | -0.91 | 2.55 | 2.54 | 2.09 | 0.951 | 1.259 | 123.75 | 29.8 |
| 9.8 | -0.67 | -0.51 | -0.87 | 2.50 | 2.52 | 2.07 | 0.941 | 1.253 | 124.50 | 29.8 |
| 9.9 | -0.70 | -0.54 | -0.85 | 2.44 | 2.48 | 2.03 | 0.930 | 1.248 | 125.21 | 29.8 |
| 10.0 | -0.71 | -0.56 | -0.82 | 2.38 | 2.45 | 2.01 | 0.917 | 1.242 | 125.86 | 29.9 |
| 10.1 | -0.72 | -0.60 | -0.81 | 2.31 | 2.41 | 1.98 | 0.904 | 1.235 | 126.44 | 30.0 |
| 10.2 | -0.71 | -0.62 | -0.80 | 2.25 | 2.35 | 1.95 | 0.890 | 1.227 | 126.81 | 30.0 |
| 10.5 | -0.70 | -0.65 | -0.80 | 2.12 | 2.21 | 1.84 | 0.855 | 1.203 | 127.98 | 30.2 |
| 11.0 | -0.69 | -0.67 | -0.75 | 1.86 | 1.96 | 1.62 | 0.789 | 1.152 | 128.39 | 30.4 |
| 11.5 | -0.61 | -0.65 | -0.66 | 1.68 | 1.73 | 1.41 | 0.738 | 1.089 | 126.91 | 29.9 |
| 12.0 | -0.58 | -0.61 | -0.55 | 1.54 | 1.57 | 1.21 | 0.697 | 1.032 | 125.48 | 29.5 |
| 12.5 | -0.60 | -0.55 | -0.43 | 1.37 | 1.37 | 1.08 | 0.652 | 0.977 | 123.74 | 29.2 |
| 13.0 | -0.56 | -0.53 | -0.28 | 1.14 | 1.26 | 0.99 | 0.617 | 0.915 | 120.60 | 28.4 |
| 13.5 | -0.47 | -0.52 | -0.17 | 1.00 | 1.10 | 0.98 | 0.596 | 0.860 | 117.65 | 27.4 |
| 14.0 | -0.38 | -0.47 | -0.15 | 0.86 | 0.91 | 0.96 | 0.564 | 0.806 | 114.44 | 27.4 |
| 14.5 | -0.29 | -0.36 | -0.15 | 0.76 | 0.76 | 0.88 | 0.538 | 0.745 | 109.47 | 26.6 |
| 15.0 | -0.20 | -0.25 | -0.11 | 0.66 | 0.68 | 0.81 | 0.527 | 0.680 | 103.41 | 24.9 |
| 15.5 | -0.13 | -0.16 | -0.09 | 0.59 | 0.60 | 0.75 | 0.518 | 0.626 | 98.37 | 23.4 |
| 16.0 | -0.03 | -0.09 | -0.08 | 0.53 | 0.54 | 0.66 | 0.505 | 0.570 | 92.36 | 22.0 |
| 16.5 | 0.04 | -0.01 | -0.01 | 0.49 | 0.48 | 0.54 | 0.503 | 0.500 | 83.67 | 19.8 |
| 17.0 | 0.09 | 0.06 | 0.06 | 0.46 | 0.44 | 0.49 | 0.519 | 0.444 | 76.43 | 17.1 |
| 17.5 | 0.15 | 0.13 | 0.13 | 0.42 | 0.41 | 0.45 | 0.542 | 0.397 | 70.39 | 14.5 |
| 18.0 | 0.18 | 0.17 | 0.18 | 0.39 | 0.38 | 0.42 | 0.554 | 0.357 | 65.21 | 12.9 |
| 18.5 | 0.24 | 0.22 | 0.23 | 0.35 | 0.35 | 0.39 | 0.575 | 0.317 | 59.51 | 10.9 |
| 19.0 | 0.28 | 0.27 | 0.27 | 0.33 | 0.33 | 0.37 | 0.597 | 0.286 | 55.01 | 9.3 |
| 19.5 | 0.32 | 0.31 | 0.32 | 0.31 | 0.31 | 0.34 | 0.618 | 0.258 | 50.92 | 7.9 |
| 20.0 | 0.36 | 0.35 | 0.36 | 0.29 | 0.29 | 0.32 | 0.643 | 0.232 | 47.12 | 6.6 |
| 20.5 | 0.40 | 0.39 | 0.40 | 0.27 | 0.27 | 0.31 | 0.665 | 0.214 | 44.37 | 5.6 |

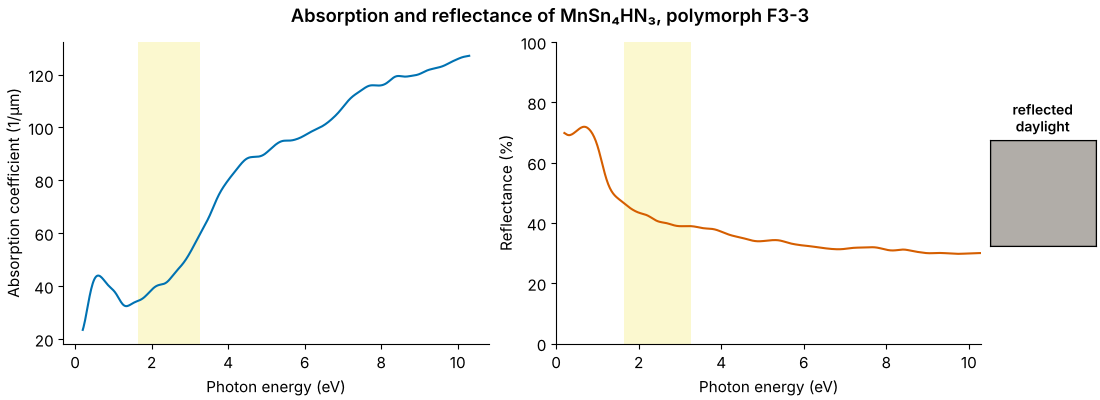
The absorption coefficient of the mean permittivity (left), and the reflectance face on as a mean over polarisations, smoothed by 0.05 eV (middle). Yellow marks the visible range. The square is the colour of reflected daylight.

Reflected daylight has the CIELAB coordinates L* 71, a* 1, b* 3, which is light grey.

#### Energy loss and films

A fast electron loses energy in proportion to −Im(1/ε), which peaks at a plasmon, where ε₁ passes through zero. A peak at which ε₁ stays far from zero comes from transitions between bands, and the main plasmon can lie above the range shown. Local fields, which are left out, move such peaks.

A free-standing film of thickness d passes the share |(1 − r²) e^(iδ) / (1 − r² e^(2iδ))|² of the light, with r = (√ε − 1)/(√ε + 1) and δ = 2π √ε d/λ. The table gives it in %, for the mean permittivity.

| Wavelength (nm) | 5 nm | 20 nm | 50 nm |
| --- | --- | --- | --- |
| 193 | 54.0 | 13.0 | 0.7 |
| 248 | 52.2 | 13.2 | 1.0 |
| 355 | 51.5 | 15.1 | 2.5 |
| 405 | 56.0 | 18.5 | 4.3 |
| 486 | 62.0 | 23.3 | 6.9 |
| 589 | 65.3 | 26.4 | 8.2 |
| 656 | 67.0 | 28.1 | 9.1 |
| 1064 | 74.6 | 35.5 | 11.3 |
| 1550 | 66.5 | 23.1 | 5.0 |
| 2500 | 45.1 | 9.9 | 1.8 |

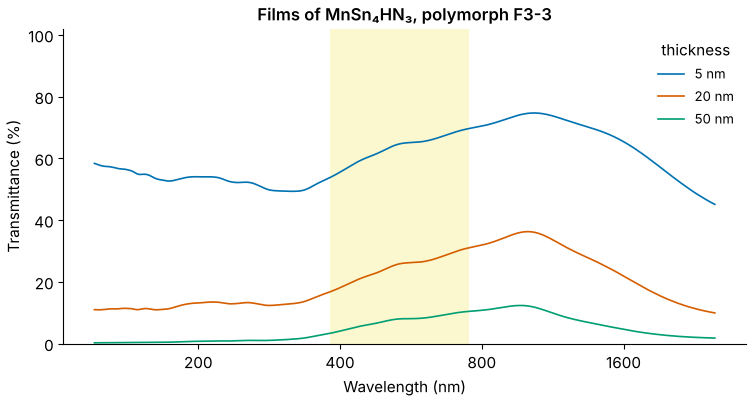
The transmittance of free-standing films of fine grains. Yellow marks the visible range.

#### Error bars

Each value was found again on each mesh alone. Its error bar is their standard deviation. The meshes are close to each other, and all have the same count along a₃, so that covers only part of the sampling's error, and not the smearing, the functional or the assumed damping. Every mesh has the carriers' plasma energies, whose own error is left out.

|  | Value | 2×2×2 | 3×2×2 | 3×3×2 | ± |
| --- | --- | --- | --- | --- | --- |
| Plasma edge along x, where ε₁ first rises through zero (eV) | 3.63 | 0.14 | 1.14 | 1.45 | 0.68 |
| Plasma edge along y, where ε₁ first rises through zero (eV) | 4.42 | 0.24 | 2.52 | 4.02 | 1.90 |
| Reflectance at 193 nm (%) | 31.8 | 33.1 | 31.2 | 31.3 | 1.1 |
| Reflectance at 450 nm (%) | 39.7 | 46.8 | 35.9 | 36.7 | 6.1 |
| Reflectance at 589 nm (%) | 43.0 | 48.4 | 39.4 | 41.5 | 4.7 |
| Reflectance at 1550 nm (%) | 71.2 | 72.6 | 66.1 | 72.3 | 3.7 |

#### Limits

n, k, α, the loss function and the films use the plain mean of ε, which is rough wherever ε₁ has unlike signs along the axes.







Further known sources of error: the limited number of empty bands; the mesh of k-points or wave vectors.

## Fermi surface and conduction of MnSn4HN3 (F3-3)

The bands are VASP's, in r²SCAN, with a Hubbard U where the polymorph has one.

The values are those of state F3-3, which stands for the polymorph.

The cell, in Å, is the one relaxed in r²SCAN+rVV10, with 54 atoms. Tensors are in its Cartesian frame.

```
    6.7939     0.0000     0.0000
   -1.7846     8.6680     0.0000
   -1.9364    -2.8566    16.3625
```

The density was found in r²SCAN+U, in VASP, with plane waves to 500 eV on a 5×4×2 mesh. 6 atoms start with a moment (opposed, as in the lowest of the calculated orders that fit this cell), and on the density's mesh the cell ends with 0.21 μB. The moments are kept fully ordered at every temperature. U − J is 2.4 eV on Mn, as fixed by matching HSE06's moment in this compound. The levels were then calculated on a 10×8×4 mesh, at 164 distinct points, and BoltzTraP2's Fourier series carried them to a 75×63×33 one. All that took 20456 s on 60 CPUs (AMD EPYC). These are the levels of the 8 bands that come nearest to the Fermi level, in eV from VASP's value of it, at the 120 points where one is nearest.

| k | Band 261↑ | Band 262↑ | Band 263↑ | Band 260↓ | Band 261↓ | Band 262↓ | Band 263↓ | Band 264↓ |
| --- | --- | --- | --- | --- | --- | --- | --- | --- |
| (−0.1, 0.25, 0) | −0.683 | −0.443 | 0.000 | −0.977 | −0.667 | −0.384 | −0.010 | 0.563 |
| (0.2, 0, 0.5) | −0.159 | −0.096 | −0.001 | −0.331 | −0.157 | −0.025 | −0.004 | 0.405 |
| (−0.1, 0.25, 0.5) | −0.688 | −0.174 | 0.001 | −0.971 | −0.664 | −0.089 | 0.001 | 0.609 |
| (−0.4, 0.125, 0.25) | −0.165 | −0.011 | 0.138 | −0.315 | −0.205 | 0.002 | 0.226 | 0.466 |
| (−0.4, 0.375, 0.25) | −0.077 | 0.113 | 0.239 | −0.415 | −0.002 | 0.194 | 0.280 | 0.392 |
| (−0.3, 0.125, 0) | −0.271 | −0.251 | −0.076 | −0.430 | −0.253 | −0.217 | 0.003 | 0.210 |
| (−0.1, 0.125, 0.25) | −0.437 | −0.397 | −0.003 | −0.754 | −0.443 | −0.341 | 0.058 | 0.368 |
| (−0.1, 0.25, 0.25) | −0.661 | −0.283 | −0.003 | −0.975 | −0.654 | −0.222 | −0.006 | 0.611 |
| (0.1, 0.375, 0.25) | −0.003 | 0.375 | 0.799 | −0.526 | 0.110 | 0.395 | 0.841 | 0.954 |
| (0.1, 0.25, 0.5) | −0.090 | 0.506 | 0.621 | −0.274 | 0.003 | 0.508 | 0.714 | 0.839 |
| (−0.1, 0.125, 0) | −0.573 | −0.417 | 0.004 | −0.749 | −0.586 | −0.371 | 0.061 | 0.356 |
| (−0.2, −0.25, 0.25) | 0.335 | 0.546 | 0.841 | 0.004 | 0.326 | 0.617 | 1.001 | 1.090 |
| (0, −0.125, 0.25) | −0.511 | −0.030 | 0.279 | −0.856 | −0.479 | 0.004 | 0.346 | 0.556 |
| (0.1, 0.5, 0.25) | −0.005 | 0.252 | 0.367 | −0.809 | 0.136 | 0.245 | 0.443 | 0.821 |
| (0.1, −0.25, 0.25) | −0.709 | −0.331 | 0.005 | −0.973 | −0.676 | −0.256 | −0.008 | 0.573 |
| (0.5, −0.25, 0.25) | −0.148 | −0.052 | 0.343 | −0.299 | −0.100 | −0.006 | 0.482 | 0.558 |
| (0, 0.125, 0.5) | −0.331 | −0.029 | 0.295 | −0.862 | −0.267 | 0.006 | 0.339 | 0.637 |
| (−0.4, 0.375, 0.5) | −0.079 | 0.135 | 0.240 | −0.405 | −0.006 | 0.204 | 0.284 | 0.392 |
| (0.4, 0.5, 0.5) | −0.083 | 0.073 | 0.294 | −0.199 | 0.006 | 0.100 | 0.382 | 0.524 |
| (0.1, 0.375, 0) | −0.127 | 0.372 | 0.783 | −0.517 | −0.007 | 0.412 | 0.817 | 0.941 |
| (−0.1, 0.375, 0.25) | −0.368 | −0.107 | 0.232 | −0.902 | −0.322 | −0.007 | 0.236 | 0.508 |
| (−0.4, 0.5, 0.25) | −0.085 | 0.067 | 0.291 | −0.206 | 0.007 | 0.093 | 0.398 | 0.490 |
| (0.4, −0.125, 0.25) | −0.147 | 0.032 | 0.163 | −0.321 | −0.188 | −0.007 | 0.280 | 0.522 |
| (−0.4, 0.125, 0) | −0.157 | 0.008 | 0.160 | −0.316 | −0.194 | 0.008 | 0.232 | 0.474 |
| (0.4, 0.5, 0.25) | −0.073 | 0.068 | 0.315 | −0.172 | 0.008 | 0.098 | 0.406 | 0.519 |
| (0.5, 0.25, 0.5) | −0.147 | −0.060 | 0.296 | −0.295 | −0.098 | −0.009 | 0.449 | 0.539 |
| (0.3, 0, 0) | −0.090 | 0.126 | 0.380 | −0.183 | −0.010 | 0.192 | 0.429 | 0.460 |
| (0.5, 0, 0) | −0.010 | 0.292 | 0.507 | −0.347 | −0.214 | 0.459 | 0.534 | 0.668 |
| (0.5, 0.25, 0) | −0.153 | −0.058 | 0.347 | −0.294 | −0.105 | −0.010 | 0.491 | 0.545 |
| (0.4, 0.5, 0) | −0.073 | 0.061 | 0.314 | −0.179 | 0.010 | 0.091 | 0.429 | 0.483 |
| (−0.2, 0.125, 0) | −0.454 | −0.367 | −0.157 | −0.690 | −0.445 | −0.360 | −0.106 | 0.011 |
| (−0.1, 0.5, 0.25) | −0.011 | 0.241 | 0.410 | −0.779 | 0.143 | 0.262 | 0.452 | 0.800 |
| (−0.2, 0.125, 0.25) | −0.470 | −0.305 | −0.155 | −0.718 | −0.443 | −0.290 | −0.089 | 0.012 |
| (0, 0.375, 0.25) | −0.104 | 0.290 | 0.431 | −0.825 | 0.012 | 0.310 | 0.499 | 0.771 |
| (0, 0.125, 0) | −0.641 | −0.034 | 0.260 | −0.849 | −0.634 | 0.013 | 0.344 | 0.522 |
| (−0.3, 0.25, 0) | −0.659 | −0.135 | −0.026 | −0.827 | −0.580 | −0.163 | 0.013 | 0.396 |
| (−0.2, 0, 0.25) | −0.259 | −0.088 | −0.025 | −0.358 | −0.215 | −0.099 | −0.013 | 0.367 |
| (−0.4, 0.125, 0.5) | −0.153 | 0.016 | 0.138 | −0.321 | −0.198 | −0.013 | 0.273 | 0.516 |
| (0.5, 0.25, 0.25) | −0.151 | −0.067 | 0.302 | −0.288 | −0.103 | −0.014 | 0.455 | 0.527 |
| (0.3, 0.125, 0) | 0.361 | 0.541 | 0.822 | 0.165 | 0.458 | 0.615 | 0.885 | 0.953 |
| (0.3, 0.125, 0.5) | 0.374 | 0.563 | 0.829 | 0.186 | 0.479 | 0.611 | 0.877 | 0.941 |
| (−0.4, 0.25, 0) | −0.182 | −0.027 | 0.199 | −0.265 | −0.119 | 0.017 | 0.315 | 0.346 |
| (−0.1, 0.125, 0.5) | −0.411 | −0.295 | 0.017 | −0.749 | −0.384 | −0.213 | 0.051 | 0.364 |
| (0.5, 0, 0.25) | −0.018 | 0.262 | 0.513 | −0.354 | −0.213 | 0.455 | 0.549 | 0.685 |
| (−0.3, 0.25, 0.25) | −0.645 | −0.138 | −0.018 | −0.853 | −0.574 | −0.189 | 0.063 | 0.405 |
| (0.2, 0, 0.25) | −0.166 | −0.082 | −0.025 | −0.352 | −0.170 | −0.041 | −0.019 | 0.391 |
| (0.2, 0.125, 0.5) | 0.292 | 0.430 | 0.569 | 0.019 | 0.283 | 0.515 | 0.661 | 0.849 |
| (−0.3, 0, 0.25) | −0.083 | 0.122 | 0.381 | −0.167 | −0.020 | 0.205 | 0.417 | 0.457 |
| (0.4, −0.25, 0.25) | −0.177 | −0.027 | 0.240 | −0.266 | −0.121 | 0.020 | 0.304 | 0.419 |
| (0.2, 0.375, 0.5) | 0.147 | 0.380 | 0.525 | −0.056 | 0.278 | 0.441 | 0.564 | 0.955 |
| (0.2, 0, 0) | −0.279 | −0.082 | −0.028 | −0.409 | −0.237 | −0.084 | −0.021 | 0.356 |
| (0, 0.125, 0.25) | −0.443 | −0.031 | 0.271 | −0.865 | −0.424 | 0.021 | 0.338 | 0.576 |
| (0.1, −0.125, 0.25) | −0.442 | −0.416 | 0.021 | −0.754 | −0.424 | −0.341 | 0.055 | 0.355 |
| (−0.2, 0.125, 0.5) | −0.453 | −0.252 | −0.072 | −0.715 | −0.445 | −0.193 | −0.033 | 0.039 |
| (0.2, 0.25, 0) | 0.322 | 0.570 | 0.846 | −0.022 | 0.319 | 0.657 | 0.992 | 1.069 |
| (−0.1, −0.375, 0.25) | −0.091 | 0.349 | 0.830 | −0.516 | 0.022 | 0.392 | 0.868 | 0.983 |
| (0.2, 0.375, 0.25) | 0.141 | 0.385 | 0.504 | −0.054 | 0.249 | 0.420 | 0.580 | 0.934 |
| (−0.2, −0.375, 0.25) | 0.064 | 0.379 | 0.501 | −0.062 | 0.206 | 0.429 | 0.564 | 0.919 |
| (0.2, −0.125, 0.25) | −0.429 | −0.292 | −0.101 | −0.693 | −0.447 | −0.218 | −0.083 | 0.023 |
| (0.5, 0, 0.5) | −0.023 | 0.230 | 0.515 | −0.361 | −0.211 | 0.452 | 0.564 | 0.703 |
| (−0.4, 0.25, 0.25) | −0.209 | −0.024 | 0.158 | −0.278 | −0.131 | 0.025 | 0.279 | 0.345 |
| (−0.1, 0.375, 0.5) | −0.380 | −0.024 | 0.240 | −0.901 | −0.337 | 0.084 | 0.236 | 0.489 |
| (0.4, −0.375, 0.25) | −0.049 | 0.144 | 0.232 | −0.401 | 0.025 | 0.213 | 0.324 | 0.372 |
| (−0.3, −0.125, 0.25) | 0.360 | 0.542 | 0.836 | 0.167 | 0.465 | 0.605 | 0.884 | 0.949 |
| (−0.4, 0.25, 0.5) | −0.202 | −0.025 | 0.198 | −0.279 | −0.132 | 0.028 | 0.274 | 0.407 |
| (0.4, 0.375, 0) | −0.026 | 0.309 | 0.517 | −0.097 | 0.034 | 0.450 | 0.472 | 0.601 |
| (0, 0.25, 0.25) | −0.272 | −0.057 | 0.478 | −0.722 | −0.199 | −0.026 | 0.559 | 0.584 |
| (−0.4, −0.375, 0.25) | −0.033 | 0.292 | 0.497 | −0.097 | 0.027 | 0.432 | 0.491 | 0.597 |
| (0.2, 0.25, 0.5) | 0.343 | 0.587 | 0.834 | 0.118 | 0.340 | 0.628 | 0.939 | 1.055 |
| (0.3, −0.125, 0.25) | −0.280 | −0.241 | 0.031 | −0.433 | −0.265 | −0.212 | 0.122 | 0.215 |
| (−0.4, 0.375, 0) | −0.045 | 0.121 | 0.233 | −0.411 | 0.032 | 0.204 | 0.310 | 0.378 |
| (0.2, 0.25, 0.25) | 0.332 | 0.600 | 0.852 | 0.086 | 0.329 | 0.672 | 0.945 | 1.050 |
| (0.2, −0.375, 0.25) | −0.692 | −0.344 | −0.032 | −0.980 | −0.754 | −0.345 | 0.068 | 0.565 |
| (−0.2, 0.25, 0.5) | −0.758 | −0.443 | −0.070 | −1.069 | −0.804 | −0.448 | 0.032 | 0.625 |
| (0.4, 0.375, 0.5) | −0.039 | 0.282 | 0.484 | −0.094 | 0.032 | 0.419 | 0.499 | 0.606 |
| (0, 0.25, 0) | −0.452 | −0.065 | 0.424 | −0.719 | −0.383 | −0.033 | 0.528 | 0.572 |
| (0.4, 0.375, 0.25) | −0.033 | 0.301 | 0.498 | −0.094 | 0.040 | 0.431 | 0.487 | 0.606 |
| (0.3, 0, 0.5) | −0.037 | 0.169 | 0.389 | −0.136 | 0.033 | 0.251 | 0.425 | 0.471 |
| (0.2, 0.375, 0) | 0.060 | 0.387 | 0.510 | −0.057 | 0.170 | 0.426 | 0.588 | 0.905 |
| (0, 0.25, 0.5) | −0.208 | −0.054 | 0.495 | −0.722 | −0.103 | −0.035 | 0.527 | 0.593 |
| (−0.2, 0.375, 0) | −0.668 | −0.350 | −0.129 | −0.992 | −0.752 | −0.350 | −0.036 | 0.571 |
| (0, 0.5, 0) | −0.133 | 0.283 | 0.750 | −0.890 | 0.036 | 0.286 | 0.732 | 0.884 |
| (−0.3, 0.125, 0.25) | −0.293 | −0.255 | −0.049 | −0.436 | −0.258 | −0.217 | 0.036 | 0.187 |
| (0.1, 0.375, 0.5) | 0.036 | 0.369 | 0.811 | −0.522 | 0.146 | 0.391 | 0.871 | 0.958 |
| (0.3, 0.125, 0.25) | 0.376 | 0.561 | 0.827 | 0.182 | 0.468 | 0.625 | 0.881 | 0.953 |
| (0, 0.5, 0.25) | −0.038 | 0.259 | 0.780 | −0.891 | 0.109 | 0.261 | 0.787 | 0.917 |
| (0.2, 0.5, 0) | −0.358 | 0.039 | 0.227 | −0.464 | −0.305 | 0.162 | 0.223 | 0.483 |
| (0.3, −0.25, 0.25) | −0.648 | −0.104 | 0.039 | −0.824 | −0.574 | −0.166 | 0.142 | 0.398 |
| (0, −0.25, 0.25) | −0.377 | −0.072 | 0.451 | −0.719 | −0.302 | −0.041 | 0.517 | 0.580 |
| (0.3, 0, 0.25) | −0.043 | 0.178 | 0.387 | −0.148 | 0.042 | 0.232 | 0.434 | 0.474 |
| (0.2, 0.125, 0.25) | 0.293 | 0.418 | 0.570 | −0.042 | 0.285 | 0.542 | 0.661 | 0.822 |
| (−0.2, 0.375, 0.25) | −0.682 | −0.354 | −0.043 | −0.994 | −0.724 | −0.351 | 0.054 | 0.648 |
| (0.5, 0.125, 0) | −0.045 | 0.240 | 0.388 | −0.435 | −0.203 | 0.353 | 0.447 | 0.682 |
| (−0.3, 0.125, 0.5) | −0.311 | −0.243 | 0.045 | −0.442 | −0.268 | −0.213 | 0.145 | 0.200 |
| (0, 0.375, 0.5) | −0.045 | 0.295 | 0.418 | −0.828 | 0.064 | 0.303 | 0.492 | 0.827 |
| (0.5, 0.125, 0.25) | −0.048 | 0.205 | 0.375 | −0.433 | −0.205 | 0.350 | 0.449 | 0.682 |
| (0.1, 0.25, 0.25) | −0.131 | 0.506 | 0.634 | −0.281 | −0.050 | 0.540 | 0.729 | 0.833 |
| (−0.2, 0.375, 0.5) | −0.709 | −0.344 | 0.050 | −0.982 | −0.726 | −0.347 | 0.163 | 0.640 |
| (0.1, −0.375, 0.25) | −0.389 | −0.145 | 0.240 | −0.929 | −0.342 | −0.051 | 0.229 | 0.456 |
| (0.5, −0.125, 0.25) | −0.051 | 0.266 | 0.342 | −0.444 | −0.200 | 0.327 | 0.481 | 0.711 |
| (−0.3, 0.375, 0) | −0.636 | −0.172 | 0.052 | −0.970 | −0.551 | −0.267 | 0.142 | 0.666 |
| (0.5, 0.125, 0.5) | −0.053 | 0.218 | 0.339 | −0.439 | −0.202 | 0.324 | 0.482 | 0.720 |
| (0.5, 0.5, 0) | −0.082 | 0.166 | 0.401 | −0.245 | −0.054 | 0.237 | 0.456 | 0.645 |
| (−0.3, −0.25, 0.25) | 0.429 | 0.632 | 0.731 | 0.391 | 0.561 | 0.671 | 0.794 | 0.868 |
| (0.5, 0.5, 0.25) | −0.092 | 0.160 | 0.342 | −0.251 | −0.059 | 0.233 | 0.408 | 0.605 |
| (0.3, 0.25, 0) | 0.425 | 0.641 | 0.760 | 0.372 | 0.556 | 0.691 | 0.816 | 0.889 |
| (0.5, 0.5, 0.5) | −0.101 | 0.154 | 0.303 | −0.257 | −0.062 | 0.230 | 0.379 | 0.576 |
| (−0.3, 0.25, 0.5) | −0.636 | −0.130 | 0.065 | −0.850 | −0.565 | −0.191 | 0.185 | 0.413 |
| (0, 0.5, 0.5) | 0.066 | 0.252 | 0.774 | −0.893 | 0.205 | 0.243 | 0.825 | 0.902 |
| (0.1, 0.5, 0) | −0.094 | 0.261 | 0.383 | −0.799 | 0.068 | 0.266 | 0.448 | 0.775 |
| (0.3, 0.375, 0.5) | 0.255 | 0.337 | 0.558 | −0.069 | 0.366 | 0.433 | 0.517 | 0.681 |
| (−0.3, −0.375, 0.25) | 0.230 | 0.333 | 0.545 | −0.070 | 0.353 | 0.391 | 0.510 | 0.654 |
| (0.3, 0.375, 0.25) | 0.249 | 0.356 | 0.546 | −0.071 | 0.367 | 0.417 | 0.519 | 0.676 |
| (0.3, 0.375, 0) | 0.222 | 0.347 | 0.546 | −0.072 | 0.339 | 0.390 | 0.507 | 0.666 |
| (−0.3, 0.5, 0.25) | −0.335 | 0.108 | 0.214 | −0.603 | −0.276 | 0.073 | 0.330 | 0.689 |
| (0, 0, 0) | −0.640 | −0.330 | 0.077 | −0.822 | −0.588 | −0.461 | 0.085 | 0.739 |
| (0.2, −0.25, 0.25) | −0.734 | −0.435 | −0.166 | −1.087 | −0.800 | −0.448 | −0.077 | 0.591 |
| (−0.4, −0.125, 0.25) | 0.271 | 0.528 | 0.660 | 0.189 | 0.358 | 0.487 | 0.795 | 0.920 |
| (−0.3, 0.375, 0.25) | −0.634 | −0.192 | 0.078 | −1.023 | −0.555 | −0.279 | 0.185 | 0.739 |
| (0.4, 0.125, 0.5) | 0.279 | 0.513 | 0.709 | 0.203 | 0.402 | 0.472 | 0.825 | 0.928 |

For the density VASP printed:

```
       N       E                     dE             d eps       ncg     rms          rms(c)
DAV:   1     0.143118870369E+05    0.14312E+05   -0.88325E+04 40785   0.103E+04
DAV:   2     0.639887446766E+04   -0.79130E+04   -0.66874E+04 37785   0.236E+03
DAV:   3     0.156167846062E+04   -0.48372E+04   -0.45813E+04 45000   0.925E+02
DAV:   4    -0.279117257935E+03   -0.18408E+04   -0.17378E+04 56340   0.850E+02
DAV:   5    -0.846822535139E+03   -0.56771E+03   -0.52129E+03 57420   0.572E+02
DAV:   6    -0.996752583418E+03   -0.14993E+03   -0.14194E+03 58050   0.284E+02    0.748E+01
DAV:   7    -0.866677983189E+03    0.13007E+03   -0.46550E+02 55080   0.214E+02    0.352E+01
DAV:   8    -0.872268045168E+03   -0.55901E+01   -0.15317E+02 58080   0.904E+01    0.294E+01
DAV:   9    -0.871760815137E+03    0.50723E+00   -0.43538E+01 58050   0.571E+01    0.196E+01
DAV:  10    -0.873185751672E+03   -0.14249E+01   -0.24497E+01 58080   0.344E+01    0.139E+01
DAV:  11    -0.873631090511E+03   -0.44534E+00   -0.64959E+00 54675   0.365E+01    0.548E+00
DAV:  12    -0.873802305925E+03   -0.17122E+00   -0.17979E+00 57795   0.122E+01    0.279E+00
DAV:  13    -0.873743693349E+03    0.58613E-01   -0.44361E-01 54195   0.104E+01    0.135E+00
DAV:  14    -0.873764832922E+03   -0.21140E-01   -0.30252E-01 57645   0.329E+00    0.103E+00
DAV:  15    -0.873763895818E+03    0.93710E-03   -0.48302E-02 57120   0.211E+00    0.590E-01
DAV:  16    -0.873761588764E+03    0.23071E-02   -0.19752E-02 56010   0.130E+00    0.359E-01
DAV:  17    -0.873761767216E+03   -0.17845E-03   -0.67691E-03 52800   0.882E-01    0.178E-01
DAV:  18    -0.873762154080E+03   -0.38686E-03   -0.21175E-03 38265   0.498E-01    0.163E-01
DAV:  19    -0.873762100805E+03    0.53275E-04   -0.62233E-04 31695   0.295E-01    0.387E-02
DAV:  20    -0.873762228590E+03   -0.12779E-03   -0.19443E-04 26130   0.197E-01    0.614E-02
DAV:  21    -0.873762216118E+03    0.12472E-04   -0.98568E-05 24855   0.138E-01    0.137E-02
DAV:  22    -0.873762238107E+03   -0.21988E-04   -0.66960E-05 24420   0.135E-01    0.171E-02
DAV:  23    -0.873762245667E+03   -0.75606E-05   -0.54580E-05 24390   0.914E-02
   1 F= -.87376225E+03 E0= -.87374302E+03  d E =-.384545E-01  mag=     0.2077
```

### The Fermi surface

Counting the electrons on the fine mesh at 300 K puts the Fermi level +3 meV from VASP's. The sheets are:

| Band | Share of the zone filled | States per eV and cell | Speed (10⁶ m/s) | Width (eV) |
| --- | --- | --- | --- | --- |
| 259↑ | 0.978 | 0.216 | 0.68 | 1.12 |
| 260↑ | 0.899 | 0.458 | 0.70 | 1.17 |
| 261↑ | 0.715 | 1.13 | 0.59 | 1.19 |
| 262↑ | 0.367 | 0.969 | 0.66 | 1.09 |
| 263↑ | 0.124 | 0.727 | 0.51 | 1.15 |
| 264↑ | 0.003 | 0.0811 | 0.39 | 0.93 |
| 259↓ | 0.959 | 0.220 | 0.92 | 1.47 |
| 260↓ | 0.872 | 0.452 | 0.78 | 1.51 |
| 261↓ | 0.651 | 1.13 | 0.70 | 1.38 |
| 262↓ | 0.342 | 0.860 | 0.73 | 1.16 |
| 263↓ | 0.087 | 0.637 | 0.52 | 1.23 |
| 264↓ | 0.003 | 0.0796 | 0.43 | 1.08 |

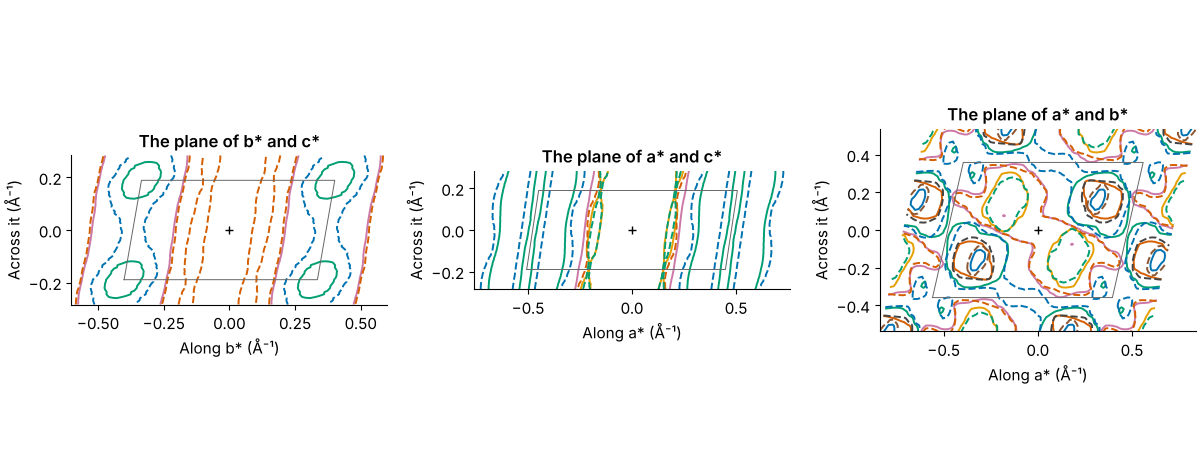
The Fermi surface of MnSn4HN3 (F3-3), cut by three planes through Γ, which the cross marks. The grey outline is one cell of the reciprocal lattice, whose a*, b* and c* lie along the Cartesian directions (0.97, 0.20, 0.15), (0.00, 0.99, 0.17) and (0.00, 0.00, 1.00). Colours tell neighbouring bands apart, and repeat. Dashed lines are those of spin ↓, the minority.

### Conduction

With one time τ between collisions, σ/τ = e² ∑ vv (−∂f/∂E) over a unit volume. At 300 K, in 10¹⁹ S/(m s), it is:

```
   22.382     3.389     0.015
    3.389    26.574    -0.152
    0.015    -0.152     0.811
```

Each principal value gives a plasma energy ħ√(σ/τε₀). With one free path λ instead, σ/λ is the same sum with each term over its speed. In 10¹⁴ S/m² it is:

```
    3.191     0.428     0.004
    0.428     3.580    -0.024
    0.004    -0.024     0.182
```

12 bands cross the Fermi level, with 0.13 states per eV and atom and a root mean square speed of 0.66×10⁶ m/s. The unscreened plasma energies along the principal axes are 0.63, 3.2 and 3.7 eV. The product of the resistivity and the free path is 43×10⁻¹⁶ Ω m², the inverse of the mean σ/λ, which is for grains side by side.

| T (K) | Fermi level (meV) | States per eV and atom | σ/τ (S/(m s)) | σ/τ on the coarser mesh | S (μV/K) | S on the coarser mesh |
| --- | --- | --- | --- | --- | --- | --- |
| 300 | +3 | 0.129 | 1.66×10²⁰ | 1.04×10²⁰ | +0.7 | +2.5 |
| 600 | +5 | 0.130 | 1.64×10²⁰ | 1.02×10²⁰ | +0.4 | +4.6 |
| 900 | +5 | 0.130 | 1.61×10²⁰ | 9.98×10¹⁹ | +1.2 | +6.5 |

### Limits

The crystal conducts over twenty times worse along (0.00, 0.01, 1.00) than across it, so band transport hardly applies that way. A mesh twice as coarse, on the same density, changes the mean σ/τ by 37%, and a Fourier series smooths the places where bands cross. Spin–orbit coupling is left out. The time between collisions wasn't calculated, since that needs the coupling to phonons, so no resistivity is predicted. One time for all carriers often gives a metal's Seebeck coefficient the wrong sign.
